# Simulated properties of TiSi3PbSe9, polymorph F1

The nominal charges in TiSi3PbSe9 are Ti +4, Si +4, Pb +2 and Se -2. A structure search gave the polymorphs and their orderings their names. “The learned potential” is the interatomic potential of that search. Our DFT code, like VASP, is a plane-wave DFT code. These logs supplement a report on the compound, whose other calculations supply the inputs that aren't derived here.

F1-1, one ordering of polymorph F1, as relaxed in r²SCAN+rVV10 with no U, in fractional coordinates:
P1; a 3.646, b 9.404, c 33.443, α 90.5, β 93.1, γ 101.1
Ti 0.883 0.777 0.706
Ti 0.192 0.691 0.406
Ti 0.851 0.340 0.071
Si 0.785 0.401 0.884
Si 0.948 0.717 0.894
Si 0.551 0.073 0.748
Si 0.461 0.073 0.562
Si 0.614 0.394 0.550
Si 0.524 0.394 0.366
Si 0.120 0.723 0.227
Si 0.274 0.041 0.217
Si 0.182 0.044 0.030
Pb 0.200 0.425 0.692
Pb 0.875 0.040 0.422
Pb 0.534 0.691 0.086
Se 0.012 0.962 0.780
Se 0.848 0.577 0.837
Se 0.528 0.874 0.899
Se 0.343 0.657 0.746
Se 0.785 0.639 0.648
Se 0.674 0.310 0.755
Se 0.470 0.973 0.685
Se 0.885 0.541 0.941
Se 0.205 0.244 0.879
Se 0.289 0.826 0.465
Se 0.497 0.204 0.505
Se 0.187 0.547 0.543
Se 0.607 0.497 0.429
Se 0.062 0.502 0.334
Se 0.402 0.157 0.358
Se 0.732 0.811 0.366
Se 0.578 0.263 0.607
Se 0.888 0.920 0.569
Se 0.948 0.476 0.130
Se 0.158 0.856 0.170
Se 0.848 0.195 0.211
Se 0.264 0.144 0.093
Se 0.722 0.154 0.998
Se 0.061 0.807 0.023
Se 0.391 0.460 0.031
Se 0.235 0.908 0.273
Se 0.546 0.569 0.233
Ti has 5 Se at 2.31–2.68 Å; Si has 4 Se at 2.19–2.35 Å; Pb has 5 Se at 2.78–3.09 Å.
By those neighbours, the Ti polyhedra share edges with one another and form chains; the Si polyhedra share corners and edges with one another and form chains; the Pb polyhedra share edges with one another and form chains. All the bonds between cations and anions together form chains and sheets.

A calculation below may use another cell or other axes, or relax the structure again.

## Charges and bonding of TiSi3PbSe9 in polymorph F1

Values are for ordering F1-1 (P1) alone. It stands for 100% of this polymorph's weight at 300 K, which includes any orderings that have no DFT of their own.

Bader's analysis divides space at the surfaces across which the electron density has no gradient, so that each nucleus has a basin. The basins were found in the density of all electrons, rebuilt from the projector-augmented waves, with the weights of Yu and Trinkle in critic2. The smooth valence density was then added up in them, since a grid can't resolve the cusps at the nuclei.

The cell has 42 atoms, and these vectors in Å, which fix the axes x, y and z and all fractional coordinates: a₁ = (3.6463, 0.0007, 0.0008); a₂ = (-1.8202, 9.2266, 0.0125); a₃ = (-1.8127, -0.7110, 33.3863). The density is that of r²SCAN+rVV10 in VASP at 600 eV, on a 7×3×1 mesh of k-points, and is tabulated on a grid of 54×144×480 points.

```
       N       E                     dE             d eps       ncg     rms          rms(c)
DAV:   1    -0.699943133308E+03   -0.69994E+03   -0.85853E+00  6440   0.191E+01    0.773E+00
DAV:   2    -0.700674800471E+03   -0.73167E+00   -0.12180E+01  6592   0.288E+01    0.971E+00
DAV:   3    -0.698909472542E+03    0.17653E+01   -0.32026E+00  6192   0.167E+01    0.420E+00
DAV:   4    -0.698793472208E+03    0.11600E+00   -0.47904E-01  6976   0.371E+00    0.292E+00
DAV:   5    -0.698811102507E+03   -0.17630E-01   -0.44585E-01  7248   0.471E+00    0.194E+00
DAV:   6    -0.698758738608E+03    0.52364E-01   -0.18752E-01  6320   0.331E+00    0.341E-01
DAV:   7    -0.698760295935E+03   -0.15573E-02   -0.33949E-02  6416   0.681E-01    0.184E-01
DAV:   8    -0.698760398617E+03   -0.10268E-03   -0.68812E-03  6704   0.437E-01    0.168E-01
DAV:   9    -0.698759942426E+03    0.45619E-03   -0.13550E-03  6760   0.270E-01    0.766E-02
DAV:  10    -0.698759875625E+03    0.66801E-04   -0.35332E-04  6708   0.102E-01    0.257E-02
DAV:  11    -0.698759866309E+03    0.93165E-05   -0.97632E-05  5472   0.455E-02
   1 F= -.69875987E+03 E0= -.69875987E+03  d E =-.136967E-15
```

This is critic2's table, with the atoms in order of atomic number. Volumes are in bohr³, each of 0.14818 Å³. The last column has the valence electrons in each basin, and the columns cp, ncp and mult, which label the sites, aren't used. Nor are Pop and Lap, the sums of the whole density and its Laplacian, which the cusps spoil.

```
* Integrated atomic properties
# Integrable properties 1 to 4
# Id   cp   ncp   Name  Z   mult     Volume            Pop             Lap          electrons
  1    1    1      Si   14  --   6.40741796E+01  1.17719061E+01  3.63801345E-01  1.96494809E+00
  2    2    2      Si   14  --   6.40739982E+01  1.23458428E+01  1.18769155E-01  1.96446951E+00
  3    3    3      Si   14  --   6.29773087E+01  1.18995626E+01 -1.60482464E-01  1.95213777E+00
  4    4    4      Si   14  --   6.36202731E+01  1.20147475E+01  3.80403743E-02  1.97741338E+00
  5    5    5      Si   14  --   6.34572188E+01  1.23129877E+01 -1.80577112E-02  1.97500230E+00
  6    6    6      Si   14  --   6.28988270E+01  1.17051602E+01 -1.29891079E-01  1.94921260E+00
  7    7    7      Si   14  --   6.28120913E+01  1.19182815E+01 -3.00623485E-02  1.96750334E+00
  8    8    8      Si   14  --   6.53076600E+01  1.25373020E+01 -1.03586429E-01  1.96982834E+00
  9    9    9      Si   14  --   6.29460647E+01  1.19038945E+01  5.32935748E-02  1.95152214E+00
  10   10   10     Ti   22  --   6.89244334E+01  2.08208032E+01  3.59468513E-01  1.03316661E+01
  11   11   11     Ti   22  --   6.87367326E+01  1.95087408E+01  6.57076137E-02  1.03306359E+01
  12   12   12     Ti   22  --   6.88209185E+01  2.71565889E+01  1.10264998E+00  1.03317802E+01
  13   13   13     Se   34  --   2.35542073E+02  3.35835252E+01 -3.96779662E-03  7.00262890E+00
  14   14   14     Se   34  --   2.24117971E+02  3.57878066E+01 -1.93831452E-01  7.04201390E+00
  15   15   15     Se   34  --   2.75224160E+02  3.35913151E+01  9.77090702E-01  6.99736125E+00
  16   16   16     Se   34  --   1.95868456E+02  3.33348595E+01  1.10787583E-01  6.82084717E+00
  17   17   17     Se   34  --   2.23486716E+02  3.43323927E+01 -1.58405893E-01  6.75812191E+00
  18   18   18     Se   34  --   2.31223198E+02  3.33989397E+01 -1.57579775E-01  6.97814472E+00
  19   19   19     Se   34  --   2.29511047E+02  3.36630691E+01 -1.33199839E+00  7.04437511E+00
  20   20   20     Se   34  --   2.23959483E+02  3.38541093E+01  1.04569089E-01  7.03272640E+00
  21   21   21     Se   34  --   2.75324764E+02  3.98357373E+01 -9.21242369E-01  6.99948616E+00
  22   22   22     Se   34  --   2.21227288E+02  3.44479122E+01 -7.29813335E-02  6.75050273E+00
  23   23   23     Se   34  --   2.20681884E+02  3.36757570E+01  1.45477608E-01  7.06680713E+00
  24   24   24     Se   34  --   2.46793034E+02  3.38353954E+01 -1.20356721E-02  6.96841970E+00
  25   25   25     Se   34  --   2.27790553E+02  3.39814434E+01 -2.06532335E-01  7.03968844E+00
  26   26   26     Se   34  --   2.31462262E+02  3.41538124E+01 -1.00427548E-01  7.01091772E+00
  27   27   27     Se   34  --   2.42856224E+02  3.47472663E+01  6.84552918E-02  6.98787031E+00
  28   28   28     Se   34  --   2.00392185E+02  3.33546954E+01 -5.36314546E-02  6.83278587E+00
  29   29   29     Se   34  --   2.20802690E+02  3.39720154E+01  1.79527304E-01  7.06037486E+00
  30   30   30     Se   34  --   2.47630206E+02  3.35797019E+01 -2.18687135E-01  6.96649551E+00
  31   31   31     Se   34  --   2.22572637E+02  3.32840736E+01 -4.35962828E-01  6.75124398E+00
  32   32   32     Se   34  --   2.21392732E+02  3.35115225E+01 -1.52063475E-02  7.06962746E+00
  33   33   33     Se   34  --   2.77282849E+02  3.54312021E+01  1.00552641E+00  6.98289170E+00
  34   34   34     Se   34  --   2.30222373E+02  3.36677265E+01 -1.76682781E+00  7.04015363E+00
  35   35   35     Se   34  --   2.36531523E+02  5.09200106E+01  2.25611725E-01  7.00750664E+00
  36   36   36     Se   34  --   2.32296852E+02  3.53518426E+01  2.31900164E-01  6.98724110E+00
  37   37   37     Se   34  --   1.96476405E+02  3.72705253E+01 -8.21665509E-01  6.82770279E+00
  38   38   38     Se   34  --   2.29543251E+02  3.51207598E+01  5.12866468E-02  7.02637656E+00
  39   39   39     Se   34  --   2.50407607E+02  3.35018068E+01 -6.15012634E-02  6.98569092E+00
  40   40   40     Pb   82  --   1.77727607E+02  8.51969876E+01  1.06589671E+00  1.51025925E+01
  41   41   41     Pb   82  --   1.76369544E+02  7.69711088E+01  2.84625849E-01  1.50967902E+01
  42   42   42     Pb   82  --   1.77053867E+02  7.44738233E+01  4.22079316E-01  1.50964959E+01
------------------------------------------------------------------------------------------------
  Sum                            7.58042115E+03  1.35772696E+03  7.53125340E-12  2.82000001E+02
```

critic2 took 20.3 s, reading the grids included, with 16 threads (Intel(R) Xeon(R) Processor @ 2.80GHz).

The basins hold 282.000 of the cell's 282 valence electrons, and fill 1123.30 of its 1123.30 Å³. An atom's charge is the valence count that the calculation gives it, less the electrons N in its basin. Its radius is that of a sphere of the basin's volume.

| Site | Atoms | Fractional position | Valence | N | Charge (e) | Volume (Å³) | Radius (Å) |
| --- | --- | --- | --- | --- | --- | --- | --- |
| Ti1 | 1 | 0.883 0.777 0.706 | 12 | 10.332 | +1.668 | 10.21 | 1.35 |
| Ti2 | 1 | 0.192 0.691 0.406 | 12 | 10.331 | +1.669 | 10.19 | 1.34 |
| Ti3 | 1 | 0.851 0.340 0.071 | 12 | 10.332 | +1.668 | 10.20 | 1.35 |
| Si1 | 1 | 0.785 0.401 0.884 | 4 | 1.965 | +2.035 | 9.49 | 1.31 |
| Si2 | 1 | 0.948 0.717 0.894 | 4 | 1.964 | +2.035 | 9.49 | 1.31 |
| Si3 | 1 | 0.551 0.073 0.748 | 4 | 1.952 | +2.048 | 9.33 | 1.31 |
| Si4 | 1 | 0.461 0.073 0.562 | 4 | 1.977 | +2.023 | 9.43 | 1.31 |
| Si5 | 1 | 0.614 0.394 0.550 | 4 | 1.975 | +2.025 | 9.40 | 1.31 |
| Si6 | 1 | 0.524 0.394 0.366 | 4 | 1.949 | +2.051 | 9.32 | 1.31 |
| Si7 | 1 | 0.120 0.723 0.227 | 4 | 1.968 | +2.032 | 9.31 | 1.30 |
| Si8 | 1 | 0.274 0.041 0.217 | 4 | 1.970 | +2.030 | 9.68 | 1.32 |
| Si9 | 1 | 0.182 0.044 0.030 | 4 | 1.952 | +2.048 | 9.33 | 1.31 |
| Pb1 | 1 | 0.200 0.425 0.692 | 16 | 15.103 | +0.897 | 26.34 | 1.85 |
| Pb2 | 1 | 0.875 0.040 0.422 | 16 | 15.097 | +0.903 | 26.14 | 1.84 |
| Pb3 | 1 | 0.534 0.691 0.086 | 16 | 15.097 | +0.903 | 26.24 | 1.84 |
| Se1 | 1 | 0.012 0.962 0.780 | 6 | 7.003 | -1.003 | 34.90 | 2.03 |
| Se2 | 1 | 0.848 0.577 0.837 | 6 | 7.042 | -1.042 | 33.21 | 1.99 |
| Se3 | 1 | 0.528 0.874 0.899 | 6 | 6.997 | -0.997 | 40.78 | 2.14 |
| Se4 | 1 | 0.343 0.657 0.746 | 6 | 6.821 | -0.821 | 29.02 | 1.91 |
| Se5 | 1 | 0.785 0.639 0.648 | 6 | 6.758 | -0.758 | 33.12 | 1.99 |
| Se6 | 1 | 0.674 0.310 0.755 | 6 | 6.978 | -0.978 | 34.26 | 2.01 |
| Se7 | 1 | 0.470 0.973 0.685 | 6 | 7.044 | -1.044 | 34.01 | 2.01 |
| Se8 | 1 | 0.885 0.541 0.941 | 6 | 7.033 | -1.033 | 33.19 | 1.99 |
| Se9 | 1 | 0.205 0.244 0.879 | 6 | 7.000 | -1.000 | 40.80 | 2.14 |
| Se10 | 1 | 0.289 0.826 0.465 | 6 | 6.750 | -0.750 | 32.78 | 1.99 |
| Se11 | 1 | 0.497 0.204 0.505 | 6 | 7.067 | -1.067 | 32.70 | 1.98 |
| Se12 | 1 | 0.187 0.547 0.543 | 6 | 6.968 | -0.968 | 36.57 | 2.06 |
| Se13 | 1 | 0.607 0.497 0.429 | 6 | 7.040 | -1.040 | 33.76 | 2.00 |
| Se14 | 1 | 0.062 0.502 0.334 | 6 | 7.011 | -1.011 | 34.30 | 2.02 |
| Se15 | 1 | 0.402 0.157 0.358 | 6 | 6.988 | -0.988 | 35.99 | 2.05 |
| Se16 | 1 | 0.732 0.811 0.366 | 6 | 6.833 | -0.833 | 29.70 | 1.92 |
| Se17 | 1 | 0.578 0.263 0.607 | 6 | 7.060 | -1.060 | 32.72 | 1.98 |
| Se18 | 1 | 0.888 0.920 0.569 | 6 | 6.966 | -0.966 | 36.69 | 2.06 |
| Se19 | 1 | 0.948 0.476 0.130 | 6 | 6.751 | -0.751 | 32.98 | 1.99 |
| Se20 | 1 | 0.158 0.856 0.170 | 6 | 7.070 | -1.070 | 32.81 | 1.99 |
| Se21 | 1 | 0.848 0.195 0.211 | 6 | 6.983 | -0.983 | 41.09 | 2.14 |
| Se22 | 1 | 0.264 0.144 0.093 | 6 | 7.040 | -1.040 | 34.12 | 2.01 |
| Se23 | 1 | 0.722 0.154 0.998 | 6 | 7.008 | -1.008 | 35.05 | 2.03 |
| Se24 | 1 | 0.061 0.807 0.023 | 6 | 6.987 | -0.987 | 34.42 | 2.02 |
| Se25 | 1 | 0.391 0.460 0.031 | 6 | 6.828 | -0.828 | 29.11 | 1.91 |
| Se26 | 1 | 0.235 0.908 0.273 | 6 | 7.026 | -1.026 | 34.01 | 2.01 |
| Se27 | 1 | 0.546 0.569 0.233 | 6 | 6.986 | -0.986 | 37.11 | 2.07 |

For an error bar the charges were found again in r²SCAN with lighter settings: 500 eV, a 4×2×1 mesh, a grid of 48×120×400 points and no rVV10.

```
* Integrated atomic properties
# Integrable properties 1 to 4
# Id   cp   ncp   Name  Z   mult     Volume            Pop             Lap          electrons
  1    1    1      Si   14  --   6.40864137E+01  1.15928882E+01 -6.64036176E-02  1.96502324E+00
  2    2    2      Si   14  --   6.40453978E+01  1.15417269E+01 -2.11763038E-01  1.96304541E+00
  3    3    3      Si   14  --   6.30518823E+01  1.16850632E+01 -3.78605351E-01  1.95342471E+00
  4    4    4      Si   14  --   6.34780236E+01  1.26633168E+01 -1.68334976E-01  1.97263732E+00
  5    5    5      Si   14  --   6.34460587E+01  1.18313759E+01  3.26942810E-03  1.97480334E+00
  6    6    6      Si   14  --   6.29899695E+01  1.16754870E+01 -3.65939933E-01  1.95129089E+00
  7    7    7      Si   14  --   6.27382644E+01  1.20864652E+01 -6.07358594E-02  1.96567262E+00
  8    8    8      Si   14  --   6.53697018E+01  1.18377270E+01  1.69729954E-01  1.97062440E+00
  9    9    9      Si   14  --   6.30027646E+01  1.21667803E+01 -4.32250420E-01  1.95198894E+00
  10   10   10     Ti   22  --   6.89065406E+01  1.92428715E+01 -1.06801195E-01  1.03269086E+01
  11   11   11     Ti   22  --   6.87104751E+01  2.01262748E+01 -3.33881925E-02  1.03258060E+01
  12   12   12     Ti   22  --   6.87933941E+01  1.96800685E+01 -5.36496175E-02  1.03268944E+01
  13   13   13     Se   34  --   2.35652854E+02  3.34646508E+01 -9.45367829E-02  7.00792993E+00
  14   14   14     Se   34  --   2.23798778E+02  3.39400938E+01 -1.25632518E-01  7.03828868E+00
  15   15   15     Se   34  --   2.75707765E+02  3.34163945E+01  3.47917547E-02  7.00557802E+00
  16   16   16     Se   34  --   1.95925682E+02  3.31790521E+01  6.84515841E-02  6.82199648E+00
  17   17   17     Se   34  --   2.23477676E+02  3.44638943E+01  5.95807133E-02  6.76161618E+00
  18   18   18     Se   34  --   2.31101398E+02  3.47138764E+01  6.47538323E-02  6.97684895E+00
  19   19   19     Se   34  --   2.29457870E+02  3.38670913E+01 -6.07944407E-02  7.04524828E+00
  20   20   20     Se   34  --   2.23562656E+02  3.36178868E+01  1.03277800E-01  7.02641155E+00
  21   21   21     Se   34  --   2.75780577E+02  3.34073022E+01  2.89399212E-02  7.00663024E+00
  22   22   22     Se   34  --   2.21149633E+02  4.58217894E+01  7.78289278E-01  6.75216219E+00
  23   23   23     Se   34  --   2.20380661E+02  3.38687323E+01 -1.90318075E+00  7.06358597E+00
  24   24   24     Se   34  --   2.47117336E+02  3.42310366E+01  5.68287412E-01  6.97278150E+00
  25   25   25     Se   34  --   2.27696541E+02  3.34125470E+01 -2.41921706E-01  7.03996751E+00
  26   26   26     Se   34  --   2.31577537E+02  3.35199091E+01 -2.92403295E-01  7.01606566E+00
  27   27   27     Se   34  --   2.42694924E+02  3.35419869E+01 -1.07191866E-01  6.98570831E+00
  28   28   28     Se   34  --   2.00424486E+02  3.35333748E+01 -8.43801874E-02  6.83397056E+00
  29   29   29     Se   34  --   2.20462580E+02  3.41267359E+01 -2.96070510E-01  7.05626789E+00
  30   30   30     Se   34  --   2.48072597E+02  3.33907255E+01  7.23999321E-02  6.97518320E+00
  31   31   31     Se   34  --   2.22561284E+02  3.36553789E+01 -6.99379995E-02  6.75486542E+00
  32   32   32     Se   34  --   2.21003167E+02  3.38106515E+01 -2.06510870E-01  7.06376045E+00
  33   33   33     Se   34  --   2.77579244E+02  3.33632521E+01 -3.98118129E-01  6.98634271E+00
  34   34   34     Se   34  --   2.30174038E+02  3.35873718E+01  9.93041758E-03  7.04095772E+00
  35   35   35     Se   34  --   2.36709584E+02  3.34618881E+01  1.05172904E-01  7.01482738E+00
  36   36   36     Se   34  --   2.32175610E+02  4.42451863E+01  1.53579149E+00  6.98579378E+00
  37   37   37     Se   34  --   1.96562495E+02  3.32346954E+01 -1.29151855E+00  6.82960617E+00
  38   38   38     Se   34  --   2.29245884E+02  3.45506778E+01  1.31672220E-01  7.02365517E+00
  39   39   39     Se   34  --   2.50912711E+02  3.73364600E+01  8.65800623E-01  6.99329984E+00
  40   40   40     Pb   82  --   1.77634272E+02  7.85736385E+01  4.92374840E-01  1.50950646E+01
  41   41   41     Pb   82  --   1.76243398E+02  7.97136612E+01  1.64782150E+00  1.50885260E+01
  42   42   42     Pb   82  --   1.76959021E+02  7.44396682E+01  3.09734190E-01  1.50889413E+01
------------------------------------------------------------------------------------------------
  Sum                            7.58042115E+03  1.33561965E+03  2.57791566E-11  2.82000001E+02
```

critic2 took 5.2 s, reading the grids included, with 16 threads (AMD EPYC).

The error bar is the size of the change in each element's mean. It covers the settings, but neither the functional nor the choice of how to divide space.

| Element | First run (e) | Lighter settings (e) | ± |
| --- | --- | --- | --- |
| Ti | +1.669 | +1.673 | 0.005 |
| Si | +2.036 | +2.037 | 0.000 |
| Pb | +0.901 | +0.909 | 0.008 |
| Se | -0.964 | -0.966 | 0.002 |

Hirshfeld's rule divides space otherwise. It shares the density at each point among the atoms in proportion to their free, neutral densities, and usually gives smaller charges. Here it was applied to the smooth valence density of the first run.

```
* Integrated atomic properties
# Integrable properties 1 to 4
# Id   cp   ncp   Name  Z   mult     Volume            Pop             Lap          electrons
  1    1    1      Si   14  --   1.48021188E+02  1.36331243E+01  1.79129237E+00  3.79135563E+00
  2    2    2      Si   14  --   1.48057894E+02  1.42072703E+01  1.77740389E+00  3.79107171E+00
  3    3    3      Si   14  --   1.41106820E+02  1.37746202E+01  1.73852358E+00  3.79371398E+00
  4    4    4      Si   14  --   1.41208347E+02  1.38559479E+01  1.77506251E+00  3.78408816E+00
  5    5    5      Si   14  --   1.40927155E+02  1.41562713E+01  1.77762338E+00  3.78371346E+00
  6    6    6      Si   14  --   1.43809311E+02  1.35865165E+01  1.74577181E+00  3.79684831E+00
  7    7    7      Si   14  --   1.39758590E+02  1.37749170E+01  1.78165798E+00  3.78936995E+00
  8    8    8      Si   14  --   1.52495270E+02  1.43865012E+01  1.77199234E+00  3.78446939E+00
  9    9    9      Si   14  --   1.41265493E+02  1.37804709E+01  1.77551698E+00  3.79459613E+00
  10   10   10     Ti   22  --   1.43374742E+02  2.23321542E+01  1.88383717E+00  1.17647242E+01
  11   11   11     Ti   22  --   1.42555053E+02  2.10215231E+01  1.89939275E+00  1.17648736E+01
  12   12   12     Ti   22  --   1.43506653E+02  2.86679956E+01  1.82659730E+00  1.17646757E+01
  13   13   13     Se   34  --   1.96443687E+02  3.26155220E+01 -1.00949615E+00  6.05541013E+00
  14   14   14     Se   34  --   1.89336712E+02  3.48232714E+01 -8.84288169E-01  6.09626703E+00
  15   15   15     Se   34  --   2.25981701E+02  3.26998135E+01 -8.86769507E-01  6.12195900E+00
  16   16   16     Se   34  --   1.65222497E+02  3.26545241E+01 -7.80856861E-01  6.17297434E+00
  17   17   17     Se   34  --   1.89486116E+02  3.37661719E+01 -6.67237356E-01  6.21864181E+00
  18   18   18     Se   34  --   1.89143495E+02  3.25791193E+01 -8.24561240E-01  6.17549730E+00
  19   19   19     Se   34  --   1.84491985E+02  3.27237572E+01 -1.05527181E+00  6.13421538E+00
  20   20   20     Se   34  --   1.89547776E+02  3.28901607E+01 -8.76397281E-01  6.08761227E+00
  21   21   21     Se   34  --   2.25980600E+02  3.89435730E+01 -9.00191145E-01  6.12340915E+00
  22   22   22     Se   34  --   1.88163438E+02  3.38824103E+01 -6.66803090E-01  6.21187560E+00
  23   23   23     Se   34  --   1.81359062E+02  3.26930573E+01 -9.81604134E-01  6.10372403E+00
  24   24   24     Se   34  --   2.04339227E+02  3.29357758E+01 -8.87470946E-01  6.08525675E+00
  25   25   25     Se   34  --   1.83556047E+02  3.30420325E+01 -1.05291058E+00  6.12965658E+00
  26   26   26     Se   34  --   1.91821412E+02  3.31855183E+01 -1.01765520E+00  6.06378952E+00
  27   27   27     Se   34  --   1.97184742E+02  3.39248050E+01 -8.25735440E-01  6.18269364E+00
  28   28   28     Se   34  --   1.68356572E+02  3.26684486E+01 -7.98677288E-01  6.17874392E+00
  29   29   29     Se   34  --   1.81903502E+02  3.29901655E+01 -9.76635790E-01  6.09817997E+00
  30   30   30     Se   34  --   2.04959633E+02  3.26811658E+01 -8.87262550E-01  6.08440473E+00
  31   31   31     Se   34  --   1.89142774E+02  3.27187293E+01 -6.37867995E-01  6.21276007E+00
  32   32   32     Se   34  --   1.82071070E+02  3.25258997E+01 -9.80638503E-01  6.10366988E+00
  33   33   33     Se   34  --   2.24675216E+02  3.45317137E+01 -8.94897135E-01  6.09967636E+00
  34   34   34     Se   34  --   1.85364228E+02  3.27286535E+01 -1.03912073E+00  6.13034279E+00
  35   35   35     Se   34  --   1.96965002E+02  4.99535746E+01 -1.04502688E+00  6.06183360E+00
  36   36   36     Se   34  --   1.89521457E+02  3.45294883E+01 -8.32636178E-01  6.18200011E+00
  37   37   37     Se   34  --   1.65519567E+02  3.65882278E+01 -7.70961711E-01  6.17785293E+00
  38   38   38     Se   34  --   1.95563109E+02  3.41598534E+01 -8.75571057E-01  6.08416899E+00
  39   39   39     Se   34  --   2.09089070E+02  3.26061949E+01 -8.83146307E-01  6.10634676E+00
  40   40   40     Pb   82  --   2.20182160E+02  8.58169373E+01  7.93491664E-01  1.57064110E+01
  41   41   41     Pb   82  --   2.19260325E+02  7.75950818E+01  7.97287175E-01  1.57045565E+01
  42   42   42     Pb   82  --   2.19702446E+02  7.50960022E+01  8.04240123E-01  1.57025704E+01
------------------------------------------------------------------------------------------------
  Sum                            7.58042115E+03  1.35772696E+03  1.44667722E-10  2.82000001E+02
```

critic2 took 23.4 s, reading the grids included, with 16 threads (Intel(R) Xeon(R) Processor @ 2.80GHz).

| Element | Valence | Mean N | Hirshfeld charge (e) | Bader charge (e) |
| --- | --- | --- | --- | --- |
| Ti | 12 | 11.765 | +0.235 | +1.669 |
| Si | 4 | 3.790 | +0.210 | +2.036 |
| Pb | 16 | 15.705 | +0.295 | +0.901 |
| Se | 6 | 6.129 | -0.129 | -0.964 |

The nominal charges are oxidation states that were assumed with the composition, and not calculated, so they need not be this structure's. Against them the mean Bader charges are Ti +1.67 for +4 (42%), Si +2.04 for +4 (51%), Pb +0.90 for +2 (45%) and Se -0.96 for -2 (48%).

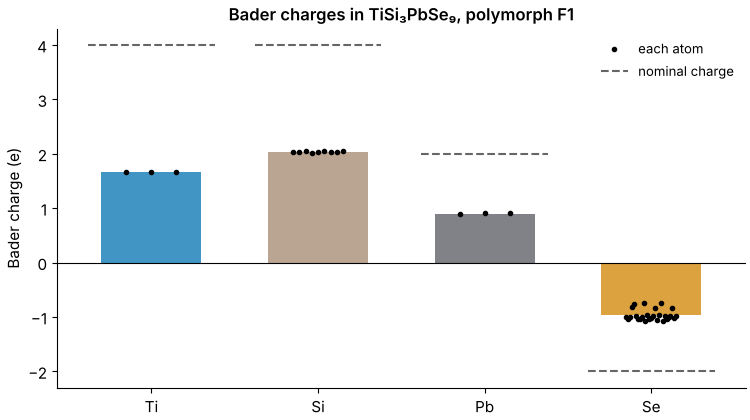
The Bader charge of each atom (dots) and each element's mean (bars), with the assumed nominal charges (dashed).

Neighbours are pairs with no third atom in the sphere that they span, and within 1.2 times either atom's nearest distance, with each distance scaled by the two covalent radii. A contact with under a fifth of the density of the densest one between the same elements is left out, as is one whose line dips twice. Along each pair's straight line the density of all electrons was interpolated, and its least value found. That lies close to the bond critical point of an unbent bond. It is low where closed shells touch, and higher where electrons are shared. Its place divides the distance into two radii.

| Pair | Distance (Å) | In the cell | Least density (e/Å³) | First radius (Å) | Second radius (Å) |
| --- | --- | --- | --- | --- | --- |
| Si6–Se15 | 2.192 | 1 | 0.714 | 0.79 | 1.40 |
| Si9–Se24 | 2.194 | 1 | 0.713 | 0.81 | 1.38 |
| Si3–Se6 | 2.196 | 1 | 0.711 | 0.79 | 1.41 |
| Si8–Se26 | 2.273 | 1 | 0.641 | 0.82 | 1.45 |
| Si2–Se8 | 2.275 | 1 | 0.639 | 0.82 | 1.46 |
| Si1–Se2 | 2.276 | 1 | 0.636 | 0.82 | 1.46 |
| Si1–Se8 | 2.276 | 1 | 0.640 | 0.84 | 1.43 |
| Si2–Se2 | 2.277 | 1 | 0.637 | 0.82 | 1.46 |
| Si7–Se26 | 2.277 | 1 | 0.639 | 0.82 | 1.46 |
| Si6–Se13 | 2.285 | 1 | 0.631 | 0.85 | 1.44 |
| Si5–Se17 | 2.286 | 1 | 0.630 | 0.85 | 1.44 |
| Si7–Se20 | 2.288 | 1 | 0.627 | 0.82 | 1.46 |
| Si4–Se11 | 2.289 | 1 | 0.626 | 0.85 | 1.44 |
| Si4–Se17 | 2.289 | 1 | 0.626 | 0.82 | 1.46 |
| Si9–Se22 | 2.289 | 1 | 0.628 | 0.85 | 1.44 |
| Si3–Se7 | 2.290 | 1 | 0.627 | 0.85 | 1.44 |
| Si5–Se11 | 2.291 | 1 | 0.623 | 0.82 | 1.47 |
| Si8–Se20 | 2.292 | 1 | 0.621 | 0.83 | 1.47 |
| Si4–Se18 | 2.319 | 1 | 0.603 | 0.86 | 1.46 |
| Si5–Se12 | 2.319 | 2 | 0.603 | 0.86 | 1.46 |
| Si4–Se18 | 2.320 | 1 | 0.603 | 0.86 | 1.46 |
| Si7–Se27 | 2.324 | 2 | 0.599 | 0.86 | 1.46 |
| Si8–Se21 | 2.325 | 2 | 0.598 | 0.86 | 1.46 |
| Si1–Se9 | 2.330 | 2 | 0.593 | 0.86 | 1.47 |
| Si2–Se3 | 2.330 | 2 | 0.593 | 0.86 | 1.47 |
| Si6–Se14 | 2.349 | 1 | 0.572 | 0.87 | 1.48 |
| Si6–Se14 | 2.350 | 1 | 0.571 | 0.87 | 1.48 |
| Si3–Se1 | 2.351 | 2 | 0.571 | 0.87 | 1.48 |
| Si9–Se23 | 2.352 | 2 | 0.569 | 0.87 | 1.48 |
| Ti1–Se5 | 2.314 | 1 | 0.643 | 1.09 | 1.23 |
| Ti3–Se19 | 2.314 | 1 | 0.645 | 1.09 | 1.23 |
| Ti2–Se10 | 2.315 | 1 | 0.643 | 1.09 | 1.23 |
| Ti3–Se25 | 2.523 | 1 | 0.438 | 1.14 | 1.39 |
| Ti1–Se4 | 2.524 | 1 | 0.438 | 1.14 | 1.39 |
| Ti1–Se4 | 2.525 | 1 | 0.437 | 1.14 | 1.39 |
| Ti3–Se25 | 2.525 | 1 | 0.437 | 1.14 | 1.39 |
| Ti2–Se16 | 2.527 | 1 | 0.435 | 1.14 | 1.39 |
| Ti2–Se16 | 2.529 | 1 | 0.434 | 1.14 | 1.39 |
| Ti3–Se22 | 2.676 | 1 | 0.321 | 1.18 | 1.50 |
| Ti2–Se13 | 2.677 | 1 | 0.321 | 1.18 | 1.50 |
| Ti3–Se22 | 2.678 | 1 | 0.320 | 1.18 | 1.50 |
| Ti1–Se7 | 2.679 | 1 | 0.320 | 1.18 | 1.50 |
| Ti2–Se13 | 2.679 | 1 | 0.320 | 1.18 | 1.50 |
| Ti1–Se7 | 2.681 | 1 | 0.319 | 1.18 | 1.50 |
| Ti2–Se14 | 2.942 | 1 | 0.187 | 1.29 | 1.65 |
| Ti3–Se23 | 2.958 | 1 | 0.181 | 1.30 | 1.66 |
| Ti1–Se1 | 2.960 | 1 | 0.181 | 1.30 | 1.66 |
| Pb1–Se4 | 2.777 | 1 | 0.355 | 1.36 | 1.42 |
| Pb3–Se25 | 2.783 | 1 | 0.351 | 1.36 | 1.42 |
| Pb2–Se16 | 2.791 | 1 | 0.346 | 1.37 | 1.42 |
| Pb1–Se6 | 3.004 | 1 | 0.235 | 1.44 | 1.56 |
| Pb2–Se15 | 3.004 | 1 | 0.235 | 1.47 | 1.53 |
| Pb1–Se6 | 3.006 | 1 | 0.234 | 1.44 | 1.56 |
| Pb2–Se15 | 3.006 | 1 | 0.234 | 1.47 | 1.53 |
| Pb3–Se24 | 3.016 | 1 | 0.230 | 1.45 | 1.57 |
| Pb3–Se24 | 3.017 | 1 | 0.230 | 1.45 | 1.57 |
| Pb2–Se10 | 3.072 | 2 | 0.205 | 1.51 | 1.57 |
| Pb3–Se19 | 3.079 | 1 | 0.202 | 1.51 | 1.57 |
| Pb3–Se19 | 3.080 | 1 | 0.202 | 1.51 | 1.57 |
| Pb1–Se5 | 3.091 | 1 | 0.198 | 1.51 | 1.58 |
| Pb1–Se5 | 3.092 | 1 | 0.198 | 1.52 | 1.58 |
| Ti2–Pb2 | 3.734 | 1 | 0.111 | 1.90 | 1.83 |
| Ti2–Pb2 | 3.735 | 1 | 0.111 | 1.90 | 1.83 |
| Ti3–Pb3 | 3.742 | 1 | 0.112 | 1.91 | 1.83 |
| Ti3–Pb3 | 3.744 | 1 | 0.112 | 1.91 | 1.83 |
| Ti1–Pb1 | 3.747 | 1 | 0.112 | 1.91 | 1.84 |
| Ti1–Pb1 | 3.748 | 1 | 0.112 | 1.91 | 1.84 |
| Pb1–Pb1 | 3.646 | 1 | 0.075 | 1.82 | 1.82 |
| Pb2–Pb2 | 3.646 | 1 | 0.075 | 1.82 | 1.82 |
| Pb3–Pb3 | 3.646 | 1 | 0.075 | 1.82 | 1.82 |

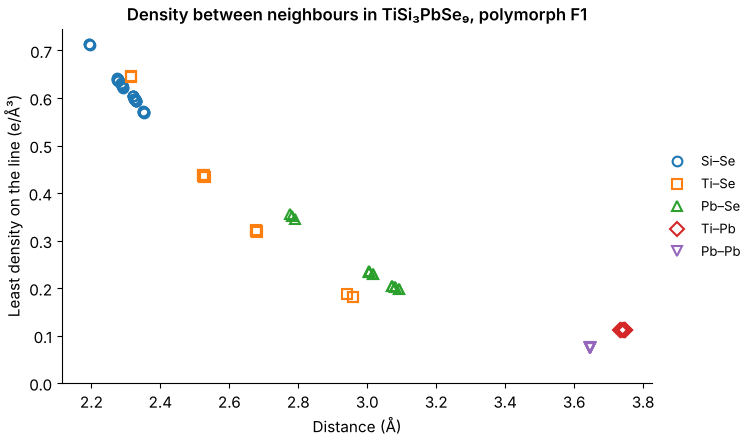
The least electron density on the straight line between each pair of neighbours, against their distance.

This is the density in e/Å³ along the densest contact of each pair of elements, against the share of the way from the first atom to the second.

| Share | Si–Se, 2.19 Å | Ti–Se, 2.31 Å | Pb–Se, 2.78 Å | Ti–Pb, 3.74 Å | Pb–Pb, 3.65 Å |
| --- | --- | --- | --- | --- | --- |
| 0.15 | 13.9 | 10.5 | 23.3 | 4.34 | 10.4 |
| 0.20 | 3.93 | 7.14 | 9.9 | 1.34 | 3.22 |
| 0.25 | 1.37 | 3.99 | 4.01 | 0.431 | 1.12 |
| 0.30 | 0.808 | 2.08 | 1.71 | 0.207 | 0.469 |
| 0.35 | 0.716 | 1.15 | 0.835 | 0.149 | 0.229 |
| 0.40 | 0.722 | 0.766 | 0.501 | 0.128 | 0.129 |
| 0.45 | 0.751 | 0.65 | 0.378 | 0.117 | 0.0871 |
| 0.50 | 0.802 | 0.666 | 0.356 | 0.112 | 0.0751 |
| 0.55 | 0.882 | 0.759 | 0.399 | 0.116 | 0.0871 |
| 0.60 | 1 | 0.91 | 0.497 | 0.141 | 0.129 |
| 0.65 | 1.21 | 1.13 | 0.662 | 0.212 | 0.229 |
| 0.70 | 1.72 | 1.55 | 0.917 | 0.403 | 0.468 |
| 0.75 | 3.53 | 2.84 | 1.42 | 0.959 | 1.12 |
| 0.80 | 10.8 | 8.23 | 3.32 | 2.83 | 3.22 |
| 0.85 | 37.1 | 30.4 | 13.8 | 9.48 | 10.4 |

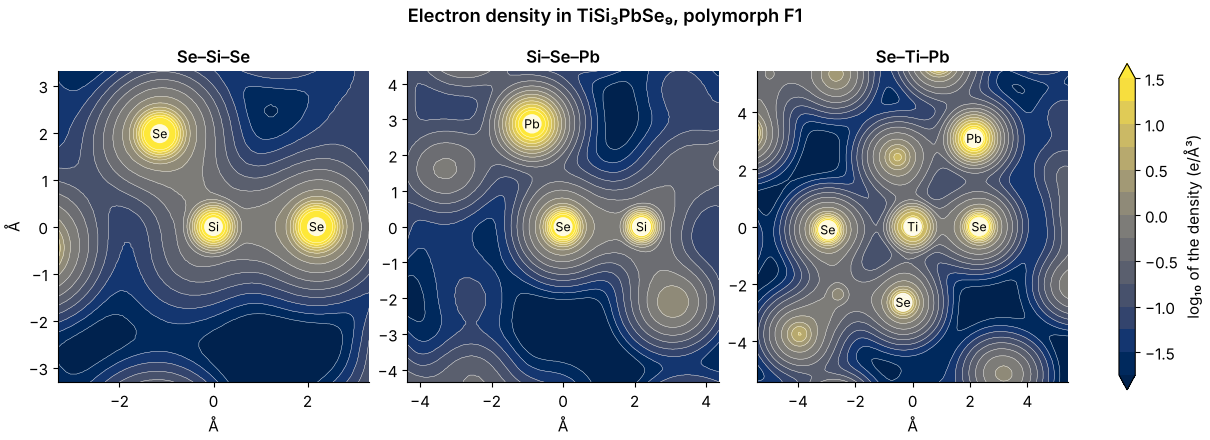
The density of all electrons in planes through Se–Si–Se, Si–Se–Pb and Se–Ti–Pb, with contours a quarter of a decade apart. Atoms within 0.35 Å of a plane are labelled.

The electron localisation function, ELF, is near 1 where electrons pair, 0.5 in a uniform gas, and near 0 between closed shells. It was found from the smooth valence orbitals on a grid of 24×56×200 points, so it is only qualitative near a nucleus, and means nothing inside the cores. These are its values along the same lines.

| Share | Si–Se | Ti–Se | Pb–Se | Ti–Pb | Pb–Pb |
| --- | --- | --- | --- | --- | --- |
| 0.25 | 0.73 | 0.76 | 0.19 | 0.15 | 0.41 |
| 0.30 | 0.83 | 0.60 | 0.32 | 0.07 | 0.41 |
| 0.35 | 0.87 | 0.39 | 0.38 | 0.09 | 0.31 |
| 0.40 | 0.89 | 0.29 | 0.32 | 0.14 | 0.20 |
| 0.45 | 0.88 | 0.38 | 0.30 | 0.16 | 0.10 |
| 0.50 | 0.87 | 0.58 | 0.43 | 0.15 | 0.07 |
| 0.55 | 0.85 | 0.74 | 0.63 | 0.13 | 0.10 |
| 0.60 | 0.83 | 0.82 | 0.76 | 0.14 | 0.20 |
| 0.65 | 0.79 | 0.84 | 0.82 | 0.19 | 0.31 |
| 0.70 | 0.73 | 0.82 | 0.84 | 0.32 | 0.41 |
| 0.75 | 0.65 | 0.78 | 0.81 | 0.38 | 0.41 |

| Pair | Mean ELF where the density is least |
| --- | --- |
| Si–Se | 0.89 |
| Ti–Se | 0.33 |
| Pb–Se | 0.29 |
| Ti–Pb | 0.14 |
| Pb–Pb | 0.07 |

Only the outer shell of Si counts in this ELF, which raises it beside that element even where a bond is ionic. A high value there doesn't show covalent bonding.

Its maxima above 0.6 that lie over 0.45 Å from every nucleus mark bonding pairs, lone pairs, or the closed outer shell of an anion or a cation. One this close to a heavy atom can lie inside its core. In a void with almost no density the function is unreliable. Those over 0.5 Å beyond the nearest atom's covalent radius aren't listed. This is the highest beside each site.

| Nearest site | ELF | Fractional position | Distance (Å) | Next nearest | Its distance (Å) |
| --- | --- | --- | --- | --- | --- |
| Se18 | 0.94 | 0.833 0.857 0.550 | 0.86 | Si4 | 2.69 |
| Se12 | 0.94 | 0.208 0.607 0.565 | 0.92 | Si5 | 2.67 |
| Se27 | 0.94 | 0.500 0.518 0.210 | 0.88 | Si7 | 2.66 |
| Se3 | 0.94 | 0.542 0.911 0.925 | 0.94 | Si2 | 2.70 |
| Se9 | 0.94 | 0.167 0.196 0.855 | 0.90 | Si1 | 2.77 |
| Se21 | 0.94 | 0.833 0.214 0.185 | 0.88 | Si8 | 2.63 |
| Se26 | 0.94 | 0.458 0.911 0.285 | 0.88 | Si7 | 2.69 |
| Se1 | 0.94 | 0.042 0.982 0.805 | 0.86 | Si3 | 2.76 |
| Se8 | 0.94 | 0.083 0.536 0.955 | 0.86 | Si1 | 2.76 |
| Se23 | 0.94 | 0.708 0.143 0.970 | 0.93 | Si9 | 2.85 |
| Se17 | 0.94 | 0.375 0.268 0.620 | 0.88 | Si4 | 2.72 |
| Se2 | 0.94 | 0.625 0.571 0.825 | 0.88 | Si1 | 2.66 |
| Se14 | 0.93 | 0.042 0.482 0.310 | 0.81 | Si6 | 2.74 |
| Se11 | 0.93 | 0.708 0.196 0.495 | 0.87 | Si4 | 2.67 |
| Se20 | 0.93 | 0.375 0.857 0.160 | 0.87 | Si8 | 2.64 |
| Se7 | 0.93 | 0.500 0.036 0.665 | 0.89 | Si3 | 2.79 |
| Se13 | 0.93 | 0.583 0.446 0.450 | 0.85 | Si6 | 2.84 |
| Se22 | 0.93 | 0.250 0.089 0.115 | 0.90 | Se20 | 2.85 |
| Se16 | 0.92 | 0.708 0.821 0.340 | 0.87 | Se26 | 2.97 |
| Se4 | 0.92 | 0.333 0.643 0.770 | 0.81 | Se2 | 2.93 |
| Se25 | 0.92 | 0.375 0.464 0.005 | 0.88 | Se8 | 2.91 |
| Se6 | 0.92 | 0.667 0.339 0.780 | 0.87 | Si3 | 2.67 |
| Se15 | 0.92 | 0.292 0.125 0.335 | 0.89 | Si6 | 2.69 |
| Se24 | 0.92 | 0.958 0.768 0.000 | 0.87 | Si9 | 2.72 |
| Se19 | 0.92 | 0.958 0.500 0.155 | 0.86 | Si7 | 3.13 |
| Se10 | 0.92 | 0.333 0.857 0.490 | 0.88 | Si4 | 3.10 |
| Se5 | 0.91 | 0.750 0.607 0.625 | 0.81 | Ti1 | 3.11 |
| Si7 | 0.90 | 0.292 0.661 0.230 | 0.94 | Se27 | 1.38 |
| Si4 | 0.90 | 0.625 0.018 0.565 | 0.87 | Se18 | 1.45 |
| Si1 | 0.90 | 0.958 0.339 0.880 | 0.95 | Se9 | 1.39 |
| Si8 | 0.90 | 0.500 0.107 0.215 | 0.94 | Se21 | 1.39 |
| Si5 | 0.90 | 0.833 0.446 0.545 | 0.88 | Se12 | 1.45 |
| Si2 | 0.90 | 0.792 0.786 0.895 | 0.94 | Se3 | 1.39 |
| Si9 | 0.90 | 0.208 0.071 0.055 | 0.88 | Se22 | 1.42 |
| Si3 | 0.90 | 0.333 0.036 0.760 | 0.92 | Se1 | 1.44 |
| Si6 | 0.89 | 0.542 0.429 0.390 | 0.86 | Se13 | 1.43 |
| Ti1 | 0.85 | 0.000 0.804 0.700 | 0.51 | Se7 | 2.19 |
| Ti3 | 0.85 | 0.750 0.321 0.080 | 0.49 | Se19 | 2.20 |
| Ti2 | 0.85 | 0.083 0.661 0.415 | 0.55 | Se13 | 2.16 |

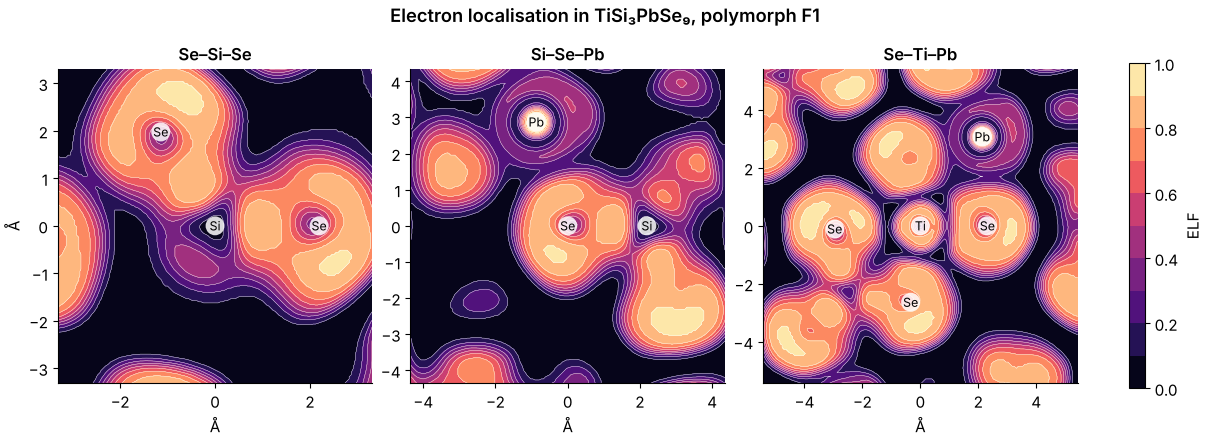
The electron localisation function of the valence electrons in planes through Se–Si–Se, Si–Se–Pb and Se–Ti–Pb. Atoms within 0.35 Å of a plane are labelled, and values inside their cores mean nothing. Any specks or ragged edges where the density is low are numerical noise.

VASP averages an electron's electrostatic energy in the smooth density over a small sphere round each nucleus. Between atoms of one element, a lower energy tends to bind the core electrons more tightly. It isn't a core level, which also feels exchange and correlation, and the true shape of the atom's own shells inside its sphere. So calculated core levels can split by more or less. These are VASP's values in eV, with the atoms in order of atomic number.

```
 average (electrostatic) potential at core
       1 -90.4412       2 -90.4392       3 -90.7513       4 -91.2461       5 -91.2515
       6 -90.8611       7 -90.8636       8 -90.8808       9 -90.5321      10-107.3139
      11-107.4612      12-107.0888      13 -60.0299      14 -59.2758      15 -59.4507
      16 -59.3568      17 -59.1116      18 -59.2108      19 -59.7201      20 -59.2646
      21 -59.4553      22 -59.2597      23 -60.1783      24 -60.2199      25 -59.8513
      26 -60.1631      27 -59.3249      28 -59.4873      29 -60.1631      30 -60.2157
      31 -58.8937      32 -59.8116      33 -59.8683      34 -59.4944      35 -59.8181
      36 -58.9759      37 -59.1298      38 -59.6805      39 -59.8544      40 -58.6306
      41 -58.7470      42 -58.4099
```

| Site | Energy at the core (eV) | Below the element's mean (eV) | Madelung potential of the Bader charges (V) | Of the nominal charges (V) |
| --- | --- | --- | --- | --- |
| Ti1 | -107.314 | +0.03 | -12.14 | -28.38 |
| Ti2 | -107.461 | +0.17 | -11.18 | -26.70 |
| Ti3 | -107.089 | -0.20 | -13.24 | -30.14 |
| Si1 | -90.441 | -0.37 | -17.36 | -34.40 |
| Si2 | -90.439 | -0.37 | -17.39 | -34.44 |
| Si3 | -90.751 | -0.06 | -15.37 | -29.02 |
| Si4 | -91.246 | +0.44 | -13.16 | -26.75 |
| Si5 | -91.251 | +0.44 | -13.17 | -26.76 |
| Si6 | -90.861 | +0.05 | -14.36 | -27.19 |
| Si7 | -90.864 | +0.06 | -15.34 | -30.95 |
| Si8 | -90.881 | +0.07 | -15.16 | -30.18 |
| Si9 | -90.532 | -0.28 | -16.31 | -30.44 |
| Pb1 | -58.631 | +0.03 | -6.06 | -13.58 |
| Pb2 | -58.747 | +0.15 | -5.35 | -12.30 |
| Pb3 | -58.410 | -0.19 | -7.31 | -15.57 |
| Se1 | -60.030 | +0.43 | +10.38 | +21.31 |
| Se2 | -59.276 | -0.33 | +9.20 | +17.37 |
| Se3 | -59.451 | -0.15 | +7.59 | +14.87 |
| Se4 | -59.357 | -0.25 | +6.60 | +17.13 |
| Se5 | -59.112 | -0.49 | +7.11 | +17.45 |
| Se6 | -59.211 | -0.39 | +8.62 | +17.71 |
| Se7 | -59.720 | +0.12 | +12.76 | +26.85 |
| Se8 | -59.265 | -0.34 | +8.85 | +16.92 |
| Se9 | -59.455 | -0.15 | +7.66 | +14.95 |
| Se10 | -59.260 | -0.34 | +7.64 | +18.40 |
| Se11 | -60.178 | +0.58 | +14.98 | +28.73 |
| Se12 | -60.220 | +0.62 | +10.83 | +20.37 |
| Se13 | -59.851 | +0.25 | +13.48 | +28.08 |
| Se14 | -60.163 | +0.56 | +11.86 | +23.77 |
| Se15 | -59.325 | -0.28 | +9.59 | +19.23 |
| Se16 | -59.487 | -0.12 | +7.87 | +19.20 |
| Se17 | -60.163 | +0.56 | +14.63 | +28.21 |
| Se18 | -60.216 | +0.61 | +10.77 | +20.33 |
| Se19 | -58.894 | -0.71 | +5.70 | +15.25 |
| Se20 | -59.812 | +0.21 | +12.95 | +25.07 |
| Se21 | -59.868 | +0.27 | +9.24 | +17.91 |
| Se22 | -59.494 | -0.11 | +11.47 | +24.82 |
| Se23 | -59.818 | +0.22 | +9.70 | +20.25 |
| Se24 | -58.976 | -0.63 | +7.82 | +16.35 |
| Se25 | -59.130 | -0.47 | +5.75 | +15.72 |
| Se26 | -59.681 | +0.08 | +10.91 | +20.65 |
| Se27 | -59.854 | +0.25 | +9.09 | +17.09 |

The Madelung potentials are Ewald sums over point charges at the other nuclei. A higher one binds electrons more tightly, but it leaves out the atom's own charge and the shapes of its neighbours, so it need not follow small shifts. Their energy, E = ½ Σ qV, is -7.34 eV per atom with the Bader charges and -30.86 with the nominal ones.

## Thermal expansion and heat capacity of polymorph F1

The phonons here are calculated in the learned interatomic potential that was used for the structure search.

A harmonic crystal doesn't expand. A real one does because its frequencies change with strain, so that straining it can lower the phonons' free energy at the cost of some elastic energy. Two routes are taken. The first expands to first order about the static structure, which gives every direction. The second finds the least of the free energy over several volumes, which also gives the bulk modulus against temperature, but it keeps the static shape of the cell at each volume. Neither includes the change of frequency that the phonons' own amplitudes bring.

Polymorph F1's values are those of ordering F1-1 (P1, 42 atoms) alone. It stands for 100% of the weight at 300 K, which is its own and that of any other orderings that weren't calculated and are assigned to it. It is periodic, so disorder among the sites isn't included.

### Polymorph F1

The ordering (P1, 42 atoms) was taken from DFT and relaxed again in the learned potential, since phonons need a structure at rest in the forces that are used. Its volume went from 26.745 to 26.062 Å³ per atom, a change of −2.6%, and the furthest that an atom moved within the cell was 0.065 Å. The conventional cell is then a = 3.602, b = 9.347 and c = 33.191 Å, with α = 90.6°, β = 93.1° and γ = 101.1°.

The force constants come from moving each of the 42 atoms of the primitive cell by ±0.02 Å along three axes, in a supercell of 1512 atoms whose shortest repeat is 36.7 Å. On a mesh of 22×8×2 wave vectors, which avoids Γ, the frequencies reach 15.86 THz and average 5.78 THz. As interpolated, the lowest is imaginary, at 0.37i THz, and the 0.43% of the modes that are imaginary or under 0.1 THz are left out of every sum.

The softest interpolated modes were calculated again in supercells that hold their wave vectors, which are given in the conventional cell's reciprocal axes.

| q | Atoms in the supercell | Lowest mode as interpolated (THz) | Calculated directly (THz) |
| --- | --- | --- | --- |
| (1/2, 0, 0) | 84 | 0.37i | 0.37i |

The mesh's modes are spread as follows, per atom of the crystal. Each mode is divided among the elements by their shares of its kinetic energy.

| Frequency (THz) | All | Si | Ti | Se | Pb |
| --- | --- | --- | --- | --- | --- |
| 0.00 to 0.53 | 0.0304 | 0.0011 | 0.0006 | 0.0114 | 0.0174 |
| 0.53 to 1.06 | 0.1051 | 0.0063 | 0.0020 | 0.0600 | 0.0368 |
| 1.06 to 1.59 | 0.1874 | 0.0111 | 0.0055 | 0.1287 | 0.0420 |
| 1.59 to 2.11 | 0.1899 | 0.0094 | 0.0073 | 0.1304 | 0.0428 |
| 2.11 to 2.64 | 0.2098 | 0.0174 | 0.0072 | 0.1690 | 0.0161 |
| 2.64 to 3.17 | 0.2848 | 0.0128 | 0.0094 | 0.2401 | 0.0225 |
| 3.17 to 3.70 | 0.2442 | 0.0161 | 0.0086 | 0.2156 | 0.0039 |
| 3.70 to 4.23 | 0.2359 | 0.0153 | 0.0097 | 0.2058 | 0.0052 |
| 4.23 to 4.76 | 0.1657 | 0.0092 | 0.0035 | 0.1489 | 0.0042 |
| 4.76 to 5.29 | 0.1335 | 0.0092 | 0.0015 | 0.1188 | 0.0041 |
| 5.29 to 5.81 | 0.1369 | 0.0012 | 0.0093 | 0.1188 | 0.0076 |
| 5.81 to 6.34 | 0.0390 | 0.0001 | 0.0047 | 0.0341 | 0.0001 |
| 6.34 to 6.87 | 0.1239 | 0.0006 | 0.0088 | 0.1144 | 0.0001 |
| 6.87 to 7.40 | 0.1098 | 0.0018 | 0.0297 | 0.0782 | 0.0001 |
| 7.40 to 7.93 | 0.0065 | 0.0001 | 0.0000 | 0.0064 | 0.0000 |
| 7.93 to 8.46 | 0.0544 | 0.0009 | 0.0411 | 0.0121 | 0.0003 |
| 8.46 to 8.99 | 0.0170 | 0.0003 | 0.0127 | 0.0040 | 0.0001 |
| 9.51 to 10.04 | 0.0070 | 0.0054 | 0.0000 | 0.0016 | 0.0000 |
| 10.04 to 10.57 | 0.0860 | 0.0367 | 0.0269 | 0.0223 | 0.0001 |
| 10.57 to 11.10 | 0.1100 | 0.0681 | 0.0172 | 0.0245 | 0.0001 |
| 11.10 to 11.63 | 0.0944 | 0.0735 | 0.0037 | 0.0172 | 0.0000 |
| 11.63 to 12.16 | 0.0495 | 0.0400 | 0.0018 | 0.0076 | 0.0000 |
| 12.16 to 12.69 | 0.0751 | 0.0642 | 0.0015 | 0.0094 | 0.0000 |
| 12.69 to 13.21 | 0.0373 | 0.0305 | 0.0007 | 0.0061 | 0.0000 |
| 13.21 to 13.74 | 0.0384 | 0.0313 | 0.0003 | 0.0069 | 0.0000 |
| 13.74 to 14.27 | 0.1054 | 0.0867 | 0.0003 | 0.0184 | 0.0000 |
| 14.27 to 14.80 | 0.0662 | 0.0549 | 0.0002 | 0.0111 | 0.0000 |
| 14.80 to 15.33 | 0.0234 | 0.0198 | 0.0001 | 0.0035 | 0.0000 |
| 15.33 to 15.86 | 0.0215 | 0.0188 | 0.0000 | 0.0027 | 0.0000 |

#### Heat capacity and entropy

With x = hν/kT, a mode adds k·x²eˣ/(eˣ − 1)² to the heat capacity, k[x/(eˣ − 1) − ln(1 − e⁻ˣ)] to the entropy, and hν/2 + kT ln(1 − e⁻ˣ) to the free energy. These are averaged over the mesh, and given per atom. The mean square frequency is 50.88 THz², which corresponds to a Debye temperature of (h/k)·√(5⟨ν²⟩/3) = 442 K.

| T (K) | Free energy (meV) | Energy (meV) | Entropy (k) | Cv (k) | Cv (J/(g K)) |
| --- | --- | --- | --- | --- | --- |
| 0 | 35.87 | 35.87 | 0.0000 | 0.0000 | 0.0000 |
| 30 | 35.59 | 36.40 | 0.3103 | 0.5381 | 0.0597 |
| 40 | 35.25 | 36.97 | 0.5007 | 0.7951 | 0.0881 |
| 50 | 34.73 | 37.76 | 0.7036 | 1.0269 | 0.1138 |
| 75 | 32.66 | 40.48 | 1.2105 | 1.4747 | 0.1635 |
| 100 | 29.54 | 44.02 | 1.6802 | 1.7894 | 0.1984 |
| 125 | 25.45 | 48.14 | 2.1060 | 2.0249 | 0.2245 |
| 150 | 20.49 | 52.70 | 2.4919 | 2.2060 | 0.2445 |
| 200 | 8.27 | 62.79 | 3.1637 | 2.4561 | 0.2723 |
| 250 | −6.62 | 73.73 | 3.7297 | 2.6102 | 0.2893 |
| 300 | −23.76 | 85.21 | 4.2149 | 2.7088 | 0.3003 |
| 350 | −42.85 | 97.03 | 4.6377 | 2.7745 | 0.3076 |
| 400 | −63.65 | 109.09 | 5.0114 | 2.8200 | 0.3126 |
| 450 | −85.98 | 121.31 | 5.3455 | 2.8526 | 0.3162 |
| 500 | −109.67 | 133.66 | 5.6474 | 2.8767 | 0.3189 |
| 600 | −160.67 | 158.60 | 6.1750 | 2.9091 | 0.3225 |
| 700 | −215.87 | 183.76 | 6.6250 | 2.9292 | 0.3247 |
| 800 | −274.69 | 209.06 | 7.0171 | 2.9424 | 0.3262 |
| 900 | −336.68 | 234.46 | 7.3642 | 2.9516 | 0.3272 |
| 1000 | −401.50 | 259.92 | 7.6756 | 2.9583 | 0.3279 |

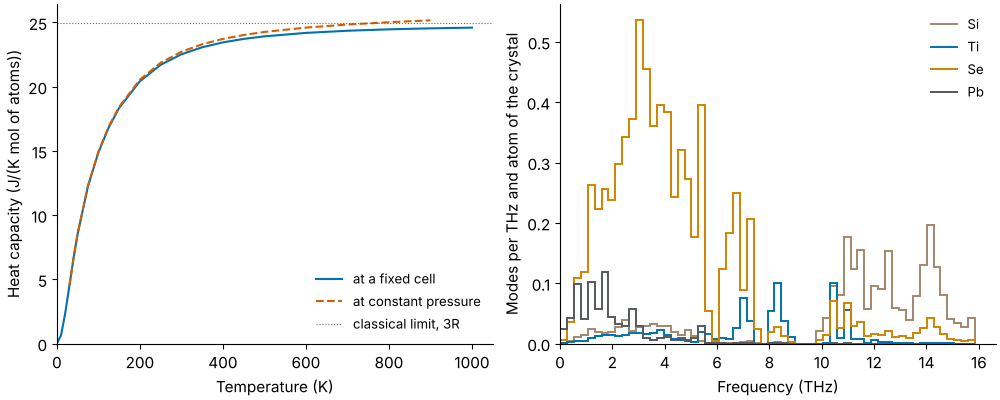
The lattice's heat capacity in F1 (left), and the density of the phonons from which it comes, divided among the elements by their shares of each mode's kinetic energy (right). The curve at constant pressure ends before the strain from warming passes 1.7% in the mean or 3% in one direction.

#### Stiffness

The cell was strained by ±0.6% in each of the six Voigt directions, with shears as engineering strains, and its atoms were relaxed each time. x, y and z are the Cartesian axes in which the conventional cell's unit vectors are a = (1.000, 0.000, 0.000), b = (−0.193, 0.981, 0.000), c = (−0.054, −0.022, 0.998). Stresses are in GPa, and positive in tension.

| Strain | xx | yy | zz | yz | xz | xy | Energy (meV/atom) | Largest shift (Å) |
| --- | --- | --- | --- | --- | --- | --- | --- | --- |
| +xx | 0.667 | 0.041 | 0.044 | −0.004 | 0.000 | 0.000 | 0.330 | 0.014 |
| −xx | −0.696 | −0.041 | −0.045 | 0.004 | 0.000 | 0.000 | 0.339 | 0.014 |
| +yy | 0.039 | 0.188 | 0.084 | 0.021 | 0.000 | 0.000 | 0.095 | 0.045 |
| −yy | −0.043 | −0.204 | −0.087 | −0.024 | 0.000 | 0.000 | 0.099 | 0.039 |
| +zz | 0.042 | 0.081 | 0.134 | −0.002 | 0.000 | 0.000 | 0.067 | 0.016 |
| −zz | −0.047 | −0.090 | −0.145 | 0.003 | 0.000 | 0.000 | 0.070 | 0.016 |
| +yz | −0.005 | 0.021 | −0.004 | 0.045 | 0.000 | 0.000 | 0.022 | 0.029 |
| −yz | 0.003 | −0.025 | 0.000 | −0.047 | 0.000 | 0.000 | 0.025 | 0.029 |
| +xz | 0.001 | 0.000 | −0.001 | 0.000 | 0.031 | 0.006 | 0.017 | 0.015 |
| −xz | 0.001 | 0.000 | −0.001 | 0.000 | −0.031 | −0.006 | 0.017 | 0.015 |
| +xy | 0.001 | −0.002 | 0.000 | 0.000 | 0.006 | 0.086 | 0.042 | 0.041 |
| −xy | 0.001 | −0.002 | 0.000 | 0.000 | −0.006 | −0.086 | 0.042 | 0.041 |

Each column of the stiffness is the difference between two such stresses over 0.012. So C₁₁ = (0.667 − (−0.696))/0.012 = 113.5 GPa. Making the matrix symmetric and giving it the relaxed structure's symmetry changes no entry by more than 0.1 GPa.

| C (GPa) | xx | yy | zz | yz | xz | xy |
| --- | --- | --- | --- | --- | --- | --- |
| xx | 113.5 | 6.8 | 7.4 | −0.7 | 0.0 | 0.0 |
| yy | 6.8 | 32.7 | 14.3 | 3.8 | 0.0 | 0.0 |
| zz | 7.4 | 14.3 | 23.3 | −0.4 | 0.0 | 0.0 |
| yz | −0.7 | 3.8 | −0.4 | 7.7 | 0.0 | 0.0 |
| xz | 0.0 | 0.0 | 0.0 | 0.0 | 5.1 | 1.0 |
| xy | 0.0 | 0.0 | 0.0 | 0.0 | 1.0 | 14.3 |

Its least eigenvalue is 5.0 GPa, so it resists every strain. Its inverse is the compliance S, and one over the sum of S's upper left nine entries is the static bulk modulus under even pressure, 18.8 GPa.

#### Grüneisen parameters

The force constants were calculated again in each of the twelve strained cells. A mode with eigenvector e and angular frequency ω then has γᵢ = −⟨e|∂D/∂εᵢ|e⟩/(2ω²) = −∂ln ω/∂εᵢ, where D is the dynamical matrix, and its volume parameter is the mean of γ along x, y and z. The optical modes at Γ are these. Each tensor is given the relaxed structure's symmetry, since a supercell can have less. Modes within 0.005 THz share their mean. No separate long-range electric term is added to the phonons, so the splitting of longitudinal from transverse optical modes is missing at Γ and rough near it.

| Mode | THz | Mostly | γ xx | γ yy | γ zz | γ volume |
| --- | --- | --- | --- | --- | --- | --- |
| 4 | 0.28 | Se 64% | −0.90 | −0.39 | 4.24 | 0.98 |
| 5 | 0.30 | Se 64% | 1.69 | 5.95 | 7.29 | 4.98 |
| 6 | 0.31 | Se 66% | −0.31 | 0.88 | 4.73 | 1.77 |
| 7 | 0.46 | Se 65% | 1.59 | 3.73 | 5.47 | 3.60 |
| 8 | 0.57 | Se 75% | 2.85 | 6.28 | 7.72 | 5.62 |
| 9 | 0.60 | Se 68% | 1.50 | 3.99 | 5.65 | 3.71 |
| 10 | 0.60 | Se 71% | 1.50 | 3.99 | 5.65 | 3.71 |
| 11 | 0.62 | Se 80% | 0.82 | 4.74 | 5.24 | 3.60 |
| 12 | 0.63 | Se 77% | 0.82 | 4.74 | 5.24 | 3.60 |
| 13 | 0.67 | Se 67% | 1.66 | 3.96 | 6.43 | 4.02 |
| 14 | 0.74 | Se 76% | 0.28 | 1.65 | 5.82 | 2.58 |
| 15 | 0.82 | Se 74% | 0.84 | −0.04 | 5.26 | 2.02 |
| 16 | 0.96 | Se 84% | 0.19 | 0.90 | 3.77 | 1.62 |
| 17 | 1.01 | Se 67% | 0.56 | 2.94 | 3.91 | 2.47 |
| 18 | 1.06 | Se 72% | −1.74 | −0.63 | −1.04 | −1.14 |
| 19 | 1.15 | Se 75% | 1.62 | 4.39 | 5.31 | 3.77 |
| 20 | 1.18 | Se 55% | −0.85 | −0.97 | 0.84 | −0.33 |
| 21 | 1.21 | Se 60% | −0.83 | −0.40 | 0.94 | −0.09 |
| 22 | 1.23 | Se 80% | 1.33 | 2.52 | 5.28 | 3.04 |
| 23 | 1.25 | Se 85% | 1.28 | 2.78 | 5.04 | 3.03 |
| 24 | 1.26 | Se 53% | −0.27 | −0.09 | 1.65 | 0.43 |
| 25 | 1.35 | Se 69% | 1.27 | 3.45 | 4.62 | 3.11 |
| 26 | 1.37 | Se 79% | −1.14 | 0.56 | 1.28 | 0.23 |
| 27 | 1.55 | Se 91% | −1.30 | 0.96 | 2.26 | 0.64 |
| 28 | 1.56 | Se 59% | 0.62 | 0.96 | 2.08 | 1.22 |
| 29 | 1.57 | Se 59% | 0.79 | 1.11 | 2.46 | 1.45 |
| 30 | 1.61 | Se 70% | 1.15 | 1.81 | 3.40 | 2.12 |
| 31 | 2.03 | Se 61% | 0.13 | 1.47 | 1.14 | 0.91 |
| 32 | 2.05 | Se 61% | 0.08 | 1.52 | 1.27 | 0.96 |
| 33 | 2.06 | Se 60% | 0.37 | 1.55 | 1.21 | 1.04 |
| 34 | 2.15 | Se 75% | −0.08 | 0.52 | 0.31 | 0.25 |
| 35 | 2.17 | Se 77% | −0.29 | 0.40 | 0.21 | 0.11 |
| 36 | 2.19 | Se 76% | −0.14 | 0.84 | 0.29 | 0.33 |
| 37 | 2.45 | Se 92% | −0.75 | −0.47 | 0.87 | −0.11 |
| 38 | 2.49 | Se 91% | −0.59 | −0.10 | 1.02 | 0.11 |
| 39 | 2.50 | Se 91% | −0.54 | 0.06 | 1.10 | 0.21 |
| 40 | 2.64 | Se 70% | 0.41 | 1.10 | 0.25 | 0.59 |
| 41 | 2.64 | Se 70% | 0.41 | 1.10 | 0.25 | 0.59 |
| 42 | 2.66 | Se 70% | 0.48 | 1.30 | 0.39 | 0.73 |
| 43 | 2.72 | Se 83% | −0.47 | 0.28 | 0.22 | 0.01 |
| 44 | 2.73 | Se 82% | −0.47 | 0.39 | 0.22 | 0.05 |
| 45 | 2.75 | Se 82% | −0.33 | 0.81 | 0.38 | 0.29 |
| 46 | 2.86 | Se 92% | 0.01 | −0.10 | −0.30 | −0.13 |
| 47 | 2.93 | Se 88% | 0.06 | −0.48 | 0.81 | 0.13 |
| 48 | 2.94 | Se 91% | −0.03 | −0.28 | 0.46 | 0.05 |
| 49 | 2.94 | Se 88% | −0.03 | −0.28 | 0.46 | 0.05 |
| 50 | 2.96 | Se 92% | −0.22 | 0.17 | 0.33 | 0.09 |
| 51 | 2.99 | Se 87% | 0.12 | −0.35 | 1.04 | 0.27 |
| 52 | 3.16 | Se 92% | 0.28 | 0.47 | 0.41 | 0.39 |
| 53 | 3.17 | Se 93% | −0.07 | 0.34 | 0.12 | 0.13 |
| 54 | 3.23 | Se 88% | −0.40 | 0.34 | 0.17 | 0.04 |
| 55 | 3.27 | Se 82% | −1.20 | 0.56 | 0.40 | −0.08 |
| 56 | 3.28 | Se 85% | −0.41 | −0.18 | 0.18 | −0.14 |
| 57 | 3.29 | Se 85% | −0.41 | −0.18 | 0.18 | −0.14 |
| 58 | 3.31 | Se 86% | −0.24 | 0.40 | 0.42 | 0.19 |
| 59 | 3.33 | Se 83% | −0.64 | 0.49 | 0.81 | 0.22 |
| 60 | 3.36 | Se 85% | −0.31 | 0.36 | 0.85 | 0.30 |
| 61 | 3.81 | Se 86% | 0.28 | 0.70 | −0.11 | 0.29 |
| 62 | 3.82 | Se 97% | 0.38 | 0.32 | 0.19 | 0.30 |
| 63 | 3.85 | Se 86% | 0.27 | 0.74 | 0.17 | 0.39 |
| 64 | 3.85 | Se 96% | 0.43 | 0.64 | 0.34 | 0.47 |
| 65 | 3.86 | Se 86% | 0.43 | 0.64 | 0.34 | 0.47 |
| 66 | 3.86 | Se 96% | 0.47 | 0.38 | 0.35 | 0.40 |
| 67 | 3.92 | Se 84% | 0.28 | 0.33 | −0.01 | 0.20 |
| 68 | 3.97 | Se 87% | 0.30 | 0.15 | −0.03 | 0.14 |
| 69 | 3.98 | Se 86% | 0.37 | 0.28 | 0.13 | 0.26 |
| 70 | 4.12 | Se 89% | 0.80 | 0.41 | 0.37 | 0.53 |
| 71 | 4.13 | Se 89% | 0.77 | 0.59 | 0.29 | 0.55 |
| 72 | 4.16 | Se 89% | 0.68 | 0.62 | 0.31 | 0.54 |
| 73 | 4.78 | Se 90% | 0.47 | −0.03 | 0.00 | 0.15 |
| 74 | 4.80 | Se 90% | 0.41 | 0.01 | −0.03 | 0.13 |
| 75 | 4.81 | Se 89% | 0.53 | −0.03 | 0.06 | 0.19 |
| 76 | 5.24 | Se 83% | 0.41 | 1.10 | −0.14 | 0.46 |
| 77 | 5.29 | Se 83% | 0.43 | 1.19 | −0.04 | 0.53 |
| 78 | 5.31 | Se 83% | 0.36 | 1.09 | 0.02 | 0.49 |
| 79 | 5.44 | Ti 74% | −0.54 | 1.73 | 0.79 | 0.66 |
| 80 | 5.53 | Ti 72% | −0.54 | 1.36 | 0.72 | 0.51 |
| 81 | 5.58 | Ti 73% | −0.40 | 1.17 | 0.79 | 0.52 |
| 82 | 5.60 | Se 95% | 0.62 | 0.26 | 0.33 | 0.40 |
| 83 | 5.60 | Se 95% | 0.69 | 0.28 | 0.33 | 0.43 |
| 84 | 5.63 | Se 95% | 0.70 | 0.25 | 0.38 | 0.44 |
| 85 | 6.45 | Se 100% | 0.74 | 0.11 | 0.13 | 0.32 |
| 86 | 6.45 | Se 100% | 0.74 | 0.11 | 0.13 | 0.32 |
| 87 | 6.46 | Se 100% | 0.74 | 0.11 | 0.13 | 0.32 |
| 88 | 6.80 | Se 100% | 0.59 | 0.26 | 0.12 | 0.32 |
| 89 | 6.80 | Se 100% | 0.57 | 0.24 | 0.12 | 0.31 |
| 90 | 6.84 | Se 100% | 0.63 | 0.31 | 0.19 | 0.38 |
| 91 | 7.37 | Se 99% | 0.41 | 0.19 | 0.14 | 0.25 |
| 92 | 7.41 | Se 99% | 0.45 | 0.17 | 0.15 | 0.26 |
| 93 | 7.49 | Se 99% | 0.45 | 0.14 | 0.29 | 0.29 |
| 94 | 8.64 | Ti 75% | 1.59 | 0.13 | 0.19 | 0.64 |
| 95 | 8.66 | Ti 75% | 1.59 | 0.11 | 0.19 | 0.63 |
| 96 | 8.69 | Ti 75% | 1.61 | 0.06 | 0.23 | 0.63 |
| 97 | 9.91 | Si 77% | 2.05 | 0.21 | 0.09 | 0.78 |
| 98 | 9.94 | Si 77% | 2.01 | 0.16 | 0.15 | 0.77 |
| 99 | 10.01 | Si 77% | 2.09 | 0.59 | 0.27 | 0.98 |
| 100 | 10.13 | Si 75% | 2.10 | 0.17 | −0.02 | 0.75 |
| 101 | 10.31 | Si 75% | 2.02 | 0.17 | 0.06 | 0.75 |
| 102 | 10.33 | Si 77% | 1.97 | 0.09 | −0.04 | 0.67 |
| 103 | 10.47 | Si 75% | 1.96 | 0.15 | 0.20 | 0.77 |
| 104 | 10.51 | Si 77% | 1.93 | 0.11 | 0.08 | 0.71 |
| 105 | 10.63 | Si 77% | 1.87 | 0.07 | 0.17 | 0.71 |
| 106 | 10.71 | Si 73% | 0.10 | 0.30 | 0.02 | 0.14 |
| 107 | 10.82 | Ti 65% | −0.02 | 0.43 | −0.03 | 0.13 |
| 108 | 10.85 | Ti 56% | 0.03 | 0.43 | −0.01 | 0.15 |
| 109 | 10.86 | Ti 57% | 0.06 | 0.45 | 0.01 | 0.17 |
| 110 | 10.90 | Si 59% | 0.06 | 0.27 | 0.12 | 0.15 |
| 111 | 11.05 | Si 80% | 0.09 | 0.14 | 0.31 | 0.18 |
| 112 | 13.21 | Si 78% | 0.38 | 0.07 | −0.01 | 0.15 |
| 113 | 13.23 | Si 78% | 0.40 | 0.08 | 0.01 | 0.16 |
| 114 | 13.31 | Si 78% | 0.49 | 0.18 | 0.10 | 0.25 |
| 115 | 14.09 | Si 79% | 0.25 | 0.06 | −0.19 | 0.04 |
| 116 | 14.39 | Si 79% | 0.29 | 0.05 | −0.13 | 0.07 |
| 117 | 14.58 | Si 82% | 0.54 | −0.01 | 0.00 | 0.18 |
| 118 | 14.68 | Si 84% | 0.84 | 0.00 | 0.05 | 0.30 |
| 119 | 14.71 | Si 84% | 0.88 | 0.04 | 0.03 | 0.32 |
| 120 | 14.74 | Si 81% | 0.53 | 0.04 | 0.08 | 0.22 |
| 121 | 14.89 | Si 83% | 0.42 | 0.52 | 0.04 | 0.33 |
| 122 | 14.94 | Si 83% | 0.38 | 0.48 | 0.09 | 0.31 |
| 123 | 14.98 | Si 83% | 0.48 | 0.60 | 0.22 | 0.43 |
| 124 | 15.80 | Si 88% | 0.83 | 0.03 | 0.02 | 0.29 |
| 125 | 15.85 | Si 88% | 0.83 | 0.04 | −0.05 | 0.27 |
| 126 | 15.88 | Si 88% | 0.78 | 0.02 | −0.01 | 0.26 |

Over the whole mesh, with the branches numbered by frequency at each wave vector:

| Branch | Range (THz) | Mean γ | Its standard deviation | Heat capacity at 300 K (k) | Mostly |
| --- | --- | --- | --- | --- | --- |
| 1 | 0.37i to 0.73 | −0.14 | 3.82 | 0.767 | Pb 66% |
| 2 | 0.33i to 0.76 | 0.29 | 2.88 | 0.818 | Pb 67% |
| 3 | 0.15i to 0.78 | 1.75 | 2.71 | 0.874 | Pb 68% |
| 4 | 0.33 to 1.36 | 0.74 | 1.42 | 0.998 | Se 60% |
| 5 | 0.37 to 1.36 | 0.64 | 1.03 | 0.998 | Se 59% |
| 6 | 0.45 to 1.38 | 0.89 | 0.84 | 0.997 | Se 56% |
| 7 | 0.49 to 1.69 | 1.11 | 0.99 | 0.996 | Se 63% |
| 8 | 0.53 to 1.70 | 1.22 | 0.89 | 0.996 | Se 63% |
| 9 | 0.60 to 1.72 | 1.31 | 0.78 | 0.996 | Se 66% |
| 10 | 0.65 to 1.89 | 1.09 | 0.80 | 0.995 | Se 74% |
| 11 | 0.67 to 1.95 | 1.16 | 0.85 | 0.995 | Se 70% |
| 12 | 0.73 to 2.00 | 1.20 | 0.76 | 0.995 | Se 70% |
| 13 | 0.75 to 2.21 | 1.01 | 1.01 | 0.994 | Se 77% |
| 14 | 0.81 to 2.21 | 0.97 | 0.97 | 0.994 | Se 82% |
| 15 | 0.84 to 2.28 | 0.93 | 0.98 | 0.994 | Se 80% |
| 16 | 0.97 to 2.34 | 0.85 | 0.78 | 0.993 | Se 78% |
| 17 | 1.02 to 2.36 | 1.05 | 0.83 | 0.993 | Se 77% |
| 18 | 1.07 to 2.38 | 1.02 | 0.75 | 0.993 | Se 75% |
| 19 | 1.11 to 2.46 | 0.94 | 0.63 | 0.992 | Se 72% |
| 20 | 1.18 to 2.49 | 1.06 | 0.53 | 0.992 | Se 73% |
| 21 | 1.23 to 2.52 | 1.04 | 0.50 | 0.992 | Se 74% |
| 22 | 1.25 to 2.59 | 0.78 | 0.71 | 0.991 | Se 72% |
| 23 | 1.26 to 2.63 | 0.74 | 0.34 | 0.991 | Se 72% |
| 24 | 1.29 to 2.65 | 0.76 | 0.18 | 0.990 | Se 71% |
| 25 | 1.35 to 2.76 | 0.89 | 0.58 | 0.989 | Se 78% |
| 26 | 1.40 to 2.78 | 0.88 | 0.57 | 0.989 | Se 79% |
| 27 | 1.54 to 2.80 | 0.88 | 0.25 | 0.988 | Se 78% |
| 28 | 1.56 to 2.91 | 0.73 | 0.32 | 0.987 | Se 77% |
| 29 | 1.57 to 2.93 | 0.80 | 0.45 | 0.987 | Se 75% |
| 30 | 1.60 to 2.97 | 0.83 | 0.44 | 0.986 | Se 77% |
| 31 | 2.04 to 3.09 | 0.49 | 0.36 | 0.985 | Se 78% |
| 32 | 2.05 to 3.11 | 0.49 | 0.35 | 0.985 | Se 78% |
| 33 | 2.07 to 3.14 | 0.65 | 0.33 | 0.985 | Se 77% |
| 34 | 2.18 to 3.20 | 0.35 | 0.21 | 0.983 | Se 84% |
| 35 | 2.20 to 3.23 | 0.38 | 0.23 | 0.983 | Se 84% |
| 36 | 2.21 to 3.24 | 0.45 | 0.18 | 0.983 | Se 84% |
| 37 | 2.26 to 3.36 | 0.33 | 0.32 | 0.982 | Se 87% |
| 38 | 2.28 to 3.36 | 0.36 | 0.33 | 0.982 | Se 87% |
| 39 | 2.30 to 3.39 | 0.41 | 0.28 | 0.981 | Se 86% |
| 40 | 2.56 to 3.42 | 0.46 | 0.37 | 0.980 | Se 85% |
| 41 | 2.57 to 3.43 | 0.51 | 0.37 | 0.980 | Se 86% |
| 42 | 2.60 to 3.44 | 0.62 | 0.36 | 0.980 | Se 86% |
| 43 | 2.74 to 3.46 | 0.50 | 0.41 | 0.979 | Se 91% |
| 44 | 2.75 to 3.51 | 0.32 | 0.39 | 0.978 | Se 89% |
| 45 | 2.76 to 3.52 | 0.56 | 0.44 | 0.978 | Se 91% |
| 46 | 2.88 to 3.63 | 0.26 | 0.26 | 0.977 | Se 88% |
| 47 | 2.94 to 3.66 | 0.33 | 0.22 | 0.976 | Se 87% |
| 48 | 2.95 to 3.68 | 0.34 | 0.17 | 0.976 | Se 87% |
| 49 | 2.96 to 3.72 | 0.37 | 0.31 | 0.975 | Se 89% |
| 50 | 2.98 to 3.81 | 0.43 | 0.37 | 0.974 | Se 90% |
| 51 | 3.00 to 3.86 | 0.52 | 0.41 | 0.974 | Se 91% |
| 52 | 3.14 to 4.06 | 0.32 | 0.16 | 0.972 | Se 88% |
| 53 | 3.16 to 4.09 | 0.34 | 0.16 | 0.971 | Se 88% |
| 54 | 3.20 to 4.09 | 0.33 | 0.18 | 0.971 | Se 87% |
| 55 | 3.25 to 4.23 | 0.29 | 0.14 | 0.969 | Se 86% |
| 56 | 3.27 to 4.24 | 0.33 | 0.11 | 0.969 | Se 86% |
| 57 | 3.29 to 4.26 | 0.42 | 0.12 | 0.969 | Se 86% |
| 58 | 3.32 to 4.30 | 0.29 | 0.10 | 0.967 | Se 86% |
| 59 | 3.34 to 4.31 | 0.30 | 0.11 | 0.966 | Se 86% |
| 60 | 3.36 to 4.31 | 0.39 | 0.12 | 0.966 | Se 86% |
| 61 | 3.80 to 4.62 | 0.41 | 0.27 | 0.963 | Se 88% |
| 62 | 3.83 to 4.62 | 0.45 | 0.25 | 0.962 | Se 89% |
| 63 | 3.84 to 4.64 | 0.48 | 0.25 | 0.962 | Se 88% |
| 64 | 3.86 to 4.89 | 0.40 | 0.18 | 0.960 | Se 88% |
| 65 | 3.87 to 4.90 | 0.40 | 0.18 | 0.960 | Se 88% |
| 66 | 3.88 to 4.90 | 0.42 | 0.22 | 0.960 | Se 88% |
| 67 | 3.92 to 4.98 | 0.29 | 0.08 | 0.958 | Se 89% |
| 68 | 3.96 to 4.99 | 0.30 | 0.08 | 0.958 | Se 90% |
| 69 | 3.98 to 5.01 | 0.32 | 0.09 | 0.957 | Se 90% |
| 70 | 4.04 to 5.06 | 0.33 | 0.08 | 0.956 | Se 90% |
| 71 | 4.06 to 5.07 | 0.34 | 0.09 | 0.955 | Se 90% |
| 72 | 4.10 to 5.07 | 0.37 | 0.09 | 0.955 | Se 90% |
| 73 | 4.53 to 5.17 | 0.23 | 0.12 | 0.951 | Se 90% |
| 74 | 4.55 to 5.18 | 0.24 | 0.12 | 0.950 | Se 90% |
| 75 | 4.57 to 5.19 | 0.24 | 0.12 | 0.950 | Se 90% |
| 76 | 5.23 to 5.34 | 0.44 | 0.05 | 0.942 | Se 86% |
| 77 | 5.29 to 5.37 | 0.48 | 0.04 | 0.942 | Se 86% |
| 78 | 5.30 to 5.37 | 0.46 | 0.05 | 0.941 | Se 86% |
| 79 | 5.37 to 5.54 | 0.44 | 0.06 | 0.939 | Se 87% |
| 80 | 5.39 to 5.59 | 0.42 | 0.05 | 0.938 | Se 89% |
| 81 | 5.41 to 5.61 | 0.44 | 0.05 | 0.938 | Se 91% |
| 82 | 5.62 to 6.49 | 0.45 | 0.08 | 0.921 | Se 90% |
| 83 | 5.68 to 6.52 | 0.44 | 0.06 | 0.920 | Se 90% |
| 84 | 5.68 to 6.53 | 0.44 | 0.06 | 0.920 | Se 89% |
| 85 | 6.40 to 6.79 | 0.43 | 0.21 | 0.912 | Se 90% |
| 86 | 6.42 to 6.80 | 0.36 | 0.06 | 0.911 | Se 94% |
| 87 | 6.43 to 6.81 | 0.42 | 0.13 | 0.911 | Se 91% |
| 88 | 6.74 to 7.15 | 0.64 | 0.23 | 0.904 | Se 64% |
| 89 | 6.75 to 7.19 | 0.64 | 0.29 | 0.903 | Se 63% |
| 90 | 6.78 to 7.20 | 0.67 | 0.27 | 0.902 | Se 60% |
| 91 | 7.12 to 7.38 | 0.35 | 0.11 | 0.896 | Se 92% |
| 92 | 7.12 to 7.41 | 0.40 | 0.18 | 0.895 | Se 85% |
| 93 | 7.17 to 7.49 | 0.41 | 0.13 | 0.894 | Se 89% |
| 94 | 8.02 to 8.74 | 0.74 | 0.06 | 0.865 | Ti 76% |
| 95 | 8.08 to 8.78 | 0.70 | 0.03 | 0.864 | Ti 75% |
| 96 | 8.08 to 8.81 | 0.70 | 0.04 | 0.863 | Ti 75% |
| 97 | 9.92 to 10.53 | 0.38 | 0.23 | 0.798 | Ti 38% |
| 98 | 9.95 to 10.55 | 0.38 | 0.23 | 0.798 | Ti 38% |
| 99 | 10.03 to 10.57 | 0.45 | 0.29 | 0.797 | Ti 37% |
| 100 | 10.11 to 10.99 | 0.35 | 0.30 | 0.788 | Si 79% |
| 101 | 10.29 to 11.13 | 0.36 | 0.30 | 0.783 | Si 80% |
| 102 | 10.40 to 11.32 | 0.39 | 0.26 | 0.778 | Si 80% |
| 103 | 10.46 to 11.59 | 0.52 | 0.18 | 0.774 | Si 78% |
| 104 | 10.57 to 11.59 | 0.45 | 0.18 | 0.772 | Si 68% |
| 105 | 10.67 to 11.62 | 0.49 | 0.12 | 0.771 | Si 62% |
| 106 | 10.71 to 11.63 | 0.46 | 0.16 | 0.770 | Si 61% |
| 107 | 10.82 to 11.69 | 0.48 | 0.21 | 0.768 | Si 62% |
| 108 | 10.85 to 11.77 | 0.46 | 0.24 | 0.766 | Si 76% |
| 109 | 10.87 to 12.15 | 0.43 | 0.11 | 0.753 | Si 70% |
| 110 | 10.90 to 12.22 | 0.44 | 0.11 | 0.751 | Si 72% |
| 111 | 11.05 to 12.28 | 0.50 | 0.15 | 0.748 | Si 79% |
| 112 | 12.19 to 13.28 | 0.35 | 0.16 | 0.719 | Si 82% |
| 113 | 12.28 to 13.29 | 0.36 | 0.16 | 0.718 | Si 82% |
| 114 | 12.34 to 13.36 | 0.41 | 0.12 | 0.716 | Si 82% |
| 115 | 12.52 to 14.08 | 0.34 | 0.20 | 0.698 | Si 85% |
| 116 | 12.56 to 14.38 | 0.37 | 0.18 | 0.694 | Si 85% |
| 117 | 12.60 to 14.59 | 0.39 | 0.15 | 0.692 | Si 86% |
| 118 | 13.62 to 14.84 | 0.11 | 0.15 | 0.672 | Si 81% |
| 119 | 13.65 to 14.88 | 0.16 | 0.09 | 0.667 | Si 82% |
| 120 | 13.74 to 14.96 | 0.23 | 0.09 | 0.662 | Si 83% |
| 121 | 13.83 to 15.29 | 0.25 | 0.06 | 0.656 | Si 84% |
| 122 | 13.96 to 15.43 | 0.20 | 0.07 | 0.654 | Si 83% |
| 123 | 13.99 to 15.48 | 0.29 | 0.10 | 0.652 | Si 83% |
| 124 | 14.07 to 15.78 | 0.24 | 0.07 | 0.644 | Si 85% |
| 125 | 14.13 to 15.82 | 0.28 | 0.03 | 0.642 | Si 85% |
| 126 | 14.23 to 15.86 | 0.17 | 0.12 | 0.640 | Si 84% |

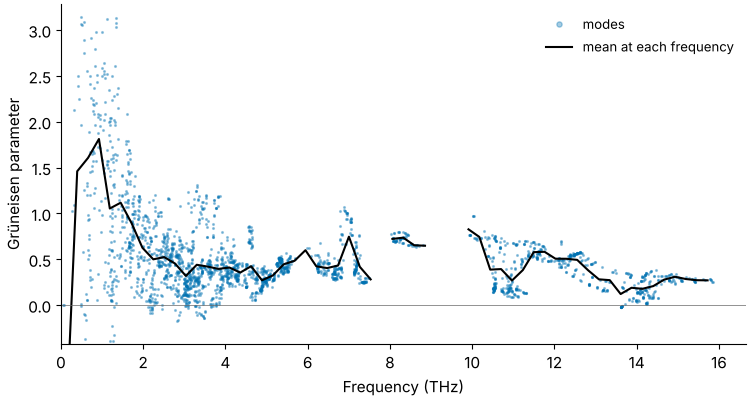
The volume Grüneisen parameters of 2,500 modes of F1 picked at random from the mesh, of which 29 lie outside the plot. A positive one softens as the crystal swells. Modes with a negative one hold 3.0% of the heat capacity at 300 K.

#### Expansion to first order

Warming at a fixed cell builds up a thermal pressure, positive in compression, whose slope with temperature is Σ c·γᵢ/V over the modes, where c is a mode's heat capacity. Letting the cell yield turns that into α = S·Σ c·γ/V. At 300 K, Cv = 2.7088 k per atom and V = 26.062 Å³ per atom, so Cv/V = 1.4350 MPa/K.

| Direction | γ, weighted by heat capacity | Thermal pressure's slope (MPa/K) | α (10⁻⁶/K) |
| --- | --- | --- | --- |
| xx | 0.358 | 0.514 | 1.71 |
| yy | 0.610 | 0.876 | 11.71 |
| zz | 0.655 | 0.940 | 32.67 |
| yz | 0.044 | 0.063 | 4.09 |
| xz | 0.000 | 0.000 | 0.00 |
| xy | 0.000 | 0.000 | 0.00 |

The first three add up to a volume coefficient of 46.1×10⁻⁶/K, and the shears are engineering strains. The tensor's principal values are 1.7, 11.5, 32.9×10⁻⁶/K. Zero-point motion alone swells the static cell by 0.33% in volume. The heat capacity at constant pressure adds T·V·α·C·α, which is 0.0238 k per atom at 300 K.

| T (K) | γ = αBV/Cv | α along a (10⁻⁶/K) | along b | along c | α volume | Volume over the static one (%) | Cp (J/(K mol of atoms)) |
| --- | --- | --- | --- | --- | --- | --- | --- |
| 30 | 1.606 | −4.64 | 5.74 | 22.76 | 24.35 | 0.375 | 4.483 |
| 40 | 1.272 | −4.28 | 6.15 | 26.09 | 28.50 | 0.401 | 6.625 |
| 50 | 1.089 | −3.80 | 6.52 | 28.23 | 31.52 | 0.432 | 8.558 |
| 75 | 0.875 | −2.59 | 7.51 | 30.88 | 36.38 | 0.517 | 12.298 |
| 100 | 0.779 | −1.58 | 8.40 | 31.90 | 39.30 | 0.612 | 14.932 |
| 125 | 0.723 | −0.76 | 9.13 | 32.31 | 41.26 | 0.713 | 16.907 |
| 150 | 0.686 | −0.11 | 9.71 | 32.48 | 42.65 | 0.818 | 18.431 |
| 200 | 0.642 | 0.80 | 10.52 | 32.55 | 44.43 | 1.036 | 20.547 |
| 250 | 0.618 | 1.36 | 11.02 | 32.52 | 45.46 | 1.261 | 21.864 |
| 300 | 0.604 | 1.71 | 11.34 | 32.47 | 46.09 | 1.490 | 22.720 |
| 350 | 0.595 | 1.95 | 11.56 | 32.44 | 46.51 | 1.721 | 23.303 |
| 400 | 0.589 | 2.12 | 11.70 | 32.41 | 46.79 | 1.955 | 23.717 |
| 450 | 0.585 | 2.23 | 11.81 | 32.39 | 46.99 | 2.189 | 24.024 |
| 500 | 0.581 | 2.32 | 11.89 | 32.37 | 47.14 | 2.424 | 24.260 |
| 600 | 0.577 | 2.43 | 11.99 | 32.35 | 47.33 | 2.897 | 24.600 |
| 700 | 0.575 | 2.51 | 12.06 | 32.33 | 47.45 | 3.371 | 24.838 |
| 800 | 0.573 | 2.55 | 12.10 | 32.32 | 47.53 | 3.846 | 25.019 |
| 900 | 0.572 | 2.59 | 12.13 | 32.32 | 47.59 | 4.321 | 25.165 |

Under 30 K the mesh is too coarse for the few modes that count. By 1000 K the strain from warming has passed 1.7% in the mean or 3% in one direction, and a theory of first order gives no value.

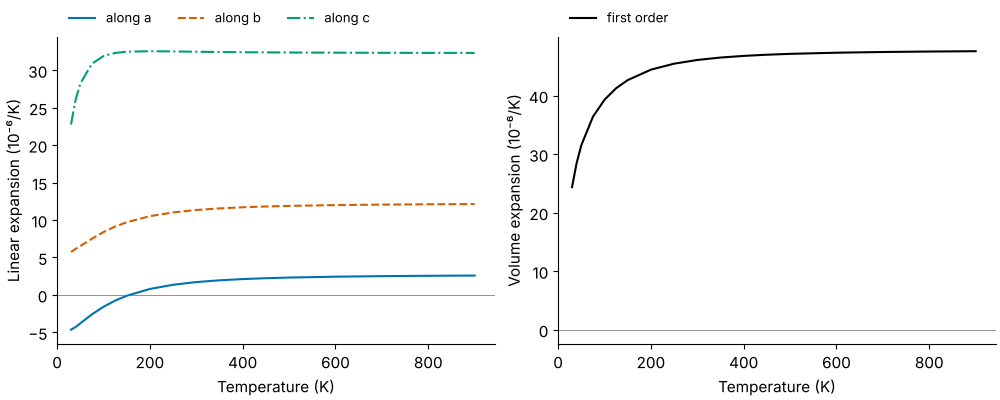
The coefficients of thermal expansion of F1, along the conventional cell's axes to first order (left) and of its volume (right). The first-order curves end before the strain from warming passes 1.7% in the mean or 3% in one direction.

#### The quasi-harmonic approximation over volume

At each of these volumes the cell's shape and the atoms were relaxed in the static potential, and the phonons were calculated again. Energies are in meV per atom, the static one being measured from the static minimum.

| Change (%) | Volume (Å³/atom) | Static energy | Static pressure (GPa) | Lowest mode (THz) | Mean (THz) | Phonons' free energy at 0 K | 300 K | 600 K | 900 K | In the fit |
| --- | --- | --- | --- | --- | --- | --- | --- | --- | --- | --- |
| −3.5 | 25.150 | 2.12 | 0.791 | 0.29i | 5.849 | 36.29 | −22.50 | −158.43 | −333.49 | no |
| −2.0 | 25.540 | 0.66 | 0.417 | 0.33i | 5.818 | 36.10 | −23.19 | −159.74 | −335.42 | no |
| −1.0 | 25.801 | 0.16 | 0.198 | 0.35i | 5.799 | 35.98 | −23.54 | −160.35 | −336.27 | no |
| 0.0 | 26.062 | 0.00 | 0.000 | 0.37i | 5.782 | 35.87 | −23.76 | −160.67 | −336.68 | no |
| 1.0 | 26.322 | 0.15 | −0.178 | 0.39i | 5.766 | 35.78 | −23.92 | −160.88 | −336.90 | no |
| 2.0 | 26.583 | 0.57 | −0.336 | 0.41i | 5.751 | 35.69 | −24.18 | −161.32 | −337.51 | no |
| 3.5 | 26.974 | 1.65 | −0.540 | 0.42i | 5.734 | 35.58 | −24.64 | −162.18 | −338.77 | no |
| 5.0 | 27.365 | 3.17 | −0.700 | 0.46i | 5.715 | 35.46 | −25.33 | −163.54 | −340.77 | no |
| 7.0 | 27.886 | 5.73 | −0.867 | 0.44i | 5.703 | 35.39 | −25.45 | −163.68 | −340.91 | no |
| 9.5 | 28.538 | 9.39 | −0.892 | 0.45i | 5.700 | 35.37 | −25.78 | −164.38 | −342.01 | no |

Modes that are imaginary or under 0.1 THz are left out of the sums, and take their entropy with them. So the fit uses the longest run of volumes round the static one in which a real lowest mode keeps a third of its frequency, the share that is left out changes by under 0.05%, the cell relaxed, and the results lie on smooth curves.

Fewer than five volumes remain, or the least free energy lies outside them even at 0 K, so this route gives no value.

#### Error bars

The first-order calculation was repeated with a supercell of 882 atoms, a mesh of 16×6×2 and strains of ±1.0%. Its lowest mode is 0.39i THz. At 300 K the two runs give the following.

| Run | α along a (10⁻⁶/K) | along b | along c | α volume | γ = αBV/Cv | Static B (GPa) | Cp (J/(K mol of atoms)) | Entropy (J/(K mol of atoms)) |
| --- | --- | --- | --- | --- | --- | --- | --- | --- |
| Main | 1.71 | 11.34 | 32.47 | 46.09 | 0.60 | 18.80 | 22.72 | 35.04 |
| Repeated | 4.32 | 8.18 | 29.52 | 42.46 | 0.56 | 18.81 | 22.68 | 34.96 |

| Value | Source | Arithmetic | Change |
| --- | --- | --- | --- |
| Volume expansion, first order (10⁻⁶/K) | supercell, mesh and strain | 42.46 − 46.09 | −3.63 |
| Grüneisen parameter, αBV/Cv | supercell, mesh and strain | 0.56 − 0.60 | −0.04 |
| Cp (J/(K mol of atoms)) | supercell, mesh and strain | 22.68 − 22.72 | −0.04 |
| Cp (J/(K mol of atoms)) | the expansion's bar | 2 × 3.63/46.09 × 0.20, which is Cp − Cv | 0.03 |
| Vibrational entropy (J/(K mol of atoms)) | supercell, mesh and strain | 34.96 − 35.04 | −0.08 |
| Static bulk modulus (GPa) | supercell, mesh and strain | 18.81 − 18.80 | 0.01 |

A value's bar is the root of the sum of the squares of its changes, and at least one in the last place that is printed.

### The polymorph's values

| At 300 K | Value | Error bar | The bar covers |
| --- | --- | --- | --- |
| Volume expansion, first order (10⁻⁶/K) | 46.1 | ±3.6 | supercell, mesh and strain |
| Grüneisen parameter, αBV/Cv | 0.60 | ±0.04 | supercell, mesh and strain |
| Cp (J/(K mol of atoms)) | 22.72 | ±0.05 | supercell, mesh and strain; the expansion's bar |
| Vibrational entropy (J/(K mol of atoms)) | 35.04 | ±0.08 | supercell, mesh and strain |
| Static bulk modulus (GPa) | 18.8 | ±0.1 | supercell, mesh and strain |
| Cp (J/(g K)) | 0.303 | ±0.001 | supercell, mesh and strain; the expansion's bar |
| Debye temperature of the hot limit, from the mean square frequency (K) | 442 | not calculated | nothing |

The linear expansion of F1 at 300 K, to first order and in 10⁻⁶/K, is:

| Run | Along a | Along b | Along c | Least principal value | Middle | Greatest |
| --- | --- | --- | --- | --- | --- | --- |
| Main | 1.7 | 11.3 | 32.5 | 1.7 | 11.5 | 32.9 |
| Repeated with other settings | 4.3 | 8.2 | 29.5 | 4.3 | 6.9 | 31.3 |

As a test, six supercells were drawn from the harmonic phonons' own distribution of displacements, with zero-point motion. This is the rms force that the harmonic constants miss in them, as a share of the whole, at the first of 100, 300 and 600 K where it passes 40%. The test's supercell is smaller than the phonons', and has harmonic constants of its own. A large share need not shift an element's mean frequency much.

| T (K) | All atoms of F1 | Si | Ti | Se | Pb |
| --- | --- | --- | --- | --- | --- |
| 300 | 23% | 18% | 23% | 23% | 47% |

No bar covers anharmonicity beyond the quasi-harmonic level or the functional's error. For F1 the route over volume gave too little to compare with, so the expansion's bar lacks the two theories' difference, which may be its largest part. With the force constants interpolated between the supercell's own wave vectors, F1 has imaginary modes down to 0.37i THz, which are left out of any sum that meets them. At q = (1/2, 0, 0) in the conventional cell's reciprocal axes, interpolation gives 0.37i THz, and a supercell that holds that wave vector gives 0.37i THz. So the structure may distort when cold, and values that hang on the lowest modes are unsure. For Pb in F1 47% of the rms force isn't harmonic at 300 K, so that element's motion is rough from there. No separate long-range electric term is added to the phonons, so the splitting of longitudinal from transverse optical modes is missing at Γ and rough near it. Values above room temperature assume that the phase survives.

## Inelastic neutron scattering of polymorph F1

The phonons here are calculated in the learned interatomic potential that was used for the structure search.

A neutron that creates a phonon loses that phonon's energy, so the scattering at each momentum transfer Q maps the spectrum. For one mode of angular frequency ω and eigenvector e, the strength is |Σ b·exp(−Q·U·Q/2)·(Q·e)/√m|²·(n + 1)·ħ/(2ω). Σ runs over the primitive cell's N atoms, b is the natural element's coherent scattering length in pymatgen's table, U the atom's mean square displacement, m its mass and n the mode's occupation. The dynamical matrix is taken at Q with the atoms' positions in its phases, so e already holds the phase factor through which the atoms interfere. S(Q, E) is the sum of the strengths in an energy bin, averaged over the directions of Q, and divided by N and by the bin's width. Modes under 0.1 THz are left out.

Polymorph F1's values are those of ordering F1-1 (P1, 42 atoms) alone. It stands for 100% of the weight at 300 K, which is its own and that of any other orderings that weren't calculated and are assigned to it. It is periodic, so disorder among the sites isn't included.

### Polymorph F1

The phonons are the learned potential's, from a supercell of 1512 atoms. In each of 40 shells of Q, 0.25 1/Å thick, 100 vectors were drawn at random. The table gives S(Q, E) in thousandths of fm² per meV and atom, averaged over ranges of Q in 1/Å. Empty rows are skipped. Below the optical modes the scattering comes from few of the vectors, and is the least sure. Warming fills the low modes, but its thermal factor also weakens every one-phonon line, so the warm spectrum can lie under the cold one at high energies.

| Energy (meV) | 20 K, Q 0 to 2 | 20 K, Q 2 to 4 | 20 K, Q 4 to 6 | 20 K, Q 6 to 8 | 20 K, Q 8 to 10 | 300 K, Q 2 to 10 |
| --- | --- | --- | --- | --- | --- | --- |
| 0.0 to 1.7 | 4.5 | 84.9 | 177.5 | 233.9 | 416.0 | 685.9 |
| 1.7 to 3.4 | 8.1 | 94.0 | 216.9 | 393.0 | 584.8 | 906.8 |
| 3.4 to 5.1 | 8.2 | 75.2 | 161.1 | 315.6 | 518.7 | 611.8 |
| 5.1 to 6.8 | 8.3 | 70.9 | 162.0 | 321.0 | 504.1 | 510.7 |
| 6.8 to 8.5 | 6.6 | 49.9 | 126.1 | 243.6 | 339.8 | 302.3 |
| 8.5 to 10.2 | 4.7 | 47.3 | 110.2 | 208.5 | 331.2 | 246.2 |
| 10.2 to 11.9 | 6.3 | 50.9 | 121.8 | 219.3 | 338.1 | 231.6 |
| 11.9 to 13.6 | 7.3 | 55.4 | 138.7 | 249.4 | 385.5 | 231.9 |
| 13.6 to 15.3 | 4.8 | 36.0 | 99.0 | 161.2 | 260.6 | 148.1 |
| 15.3 to 17.1 | 4.0 | 31.8 | 77.6 | 139.0 | 218.3 | 111.9 |
| 17.1 to 18.8 | 2.8 | 23.1 | 55.8 | 104.6 | 158.3 | 80.7 |
| 18.8 to 20.5 | 2.4 | 22.0 | 53.7 | 96.1 | 145.5 | 71.6 |
| 20.5 to 22.2 | 2.7 | 17.0 | 45.0 | 81.9 | 125.7 | 60.4 |
| 22.2 to 23.9 | 1.7 | 9.5 | 25.6 | 50.4 | 80.0 | 37.0 |
| 23.9 to 25.6 | 0.0 | 0.5 | 0.9 | 2.4 | 2.9 | 1.6 |
| 25.6 to 27.3 | 1.4 | 8.5 | 22.2 | 43.7 | 63.3 | 24.0 |
| 27.3 to 29.0 | 1.4 | 8.5 | 23.9 | 44.1 | 70.0 | 27.8 |
| 29.0 to 30.7 | 1.1 | 7.8 | 20.2 | 39.1 | 58.9 | 21.6 |
| 30.7 to 32.4 | 0.1 | 0.5 | 1.0 | 1.9 | 3.5 | 1.0 |
| 32.4 to 34.1 | 0.1 | 1.1 | 2.6 | 5.7 | 8.0 | 3.4 |
| 34.1 to 35.8 | 0.1 | 1.6 | 4.8 | 6.9 | 12.5 | 4.9 |
| 35.8 to 37.5 | 0.0 | 0.3 | 0.7 | 1.2 | 2.5 | 0.8 |
| 40.9 to 42.6 | 0.3 | 1.2 | 3.5 | 6.3 | 9.3 | 3.7 |
| 42.6 to 44.3 | 0.6 | 3.7 | 10.7 | 17.9 | 27.4 | 9.8 |
| 44.3 to 46.0 | 1.0 | 4.8 | 12.9 | 25.3 | 33.8 | 11.5 |
| 46.0 to 47.7 | 0.6 | 2.3 | 8.7 | 13.5 | 19.2 | 6.7 |
| 47.7 to 49.4 | 0.4 | 2.4 | 7.3 | 12.9 | 16.3 | 6.1 |
| 49.4 to 51.2 | 0.5 | 1.8 | 6.0 | 10.4 | 14.3 | 5.3 |
| 51.2 to 52.9 | 0.6 | 2.4 | 7.8 | 13.2 | 19.0 | 6.6 |
| 52.9 to 54.6 | 0.2 | 1.1 | 2.9 | 5.9 | 8.1 | 2.6 |
| 54.6 to 56.3 | 0.1 | 0.8 | 1.4 | 4.0 | 4.5 | 1.5 |
| 56.3 to 58.0 | 0.6 | 2.3 | 9.0 | 13.7 | 18.9 | 6.3 |
| 58.0 to 59.7 | 0.7 | 2.9 | 9.7 | 18.6 | 24.0 | 7.5 |
| 59.7 to 61.4 | 0.3 | 1.4 | 4.0 | 7.6 | 11.4 | 3.3 |
| 61.4 to 63.1 | 0.2 | 0.7 | 2.3 | 3.5 | 5.5 | 1.7 |
| 63.1 to 64.8 | 0.1 | 0.5 | 1.5 | 2.5 | 3.5 | 1.1 |
| 64.8 to 66.5 | 0.1 | 0.3 | 0.7 | 1.2 | 2.0 | 0.6 |

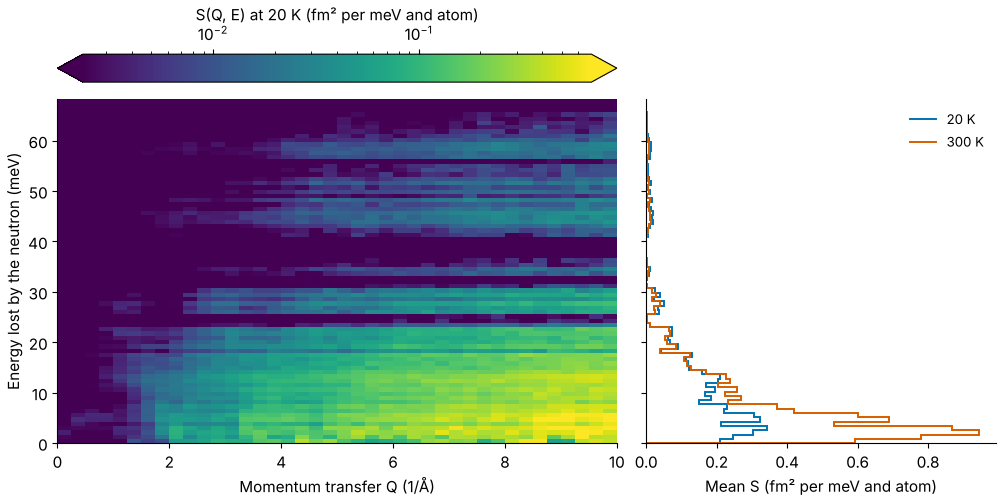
The coherent one-phonon scattering by a powder of F1 at 20 K (left, on a logarithmic scale), and its mean over Q from 2 to 10 1/Å at two temperatures (right). The speckle comes from sampling 100 vectors in each shell of Q.

These are the peaks of the mean spectrum at 20 K. A peak is a bin, 0.85 meV wide, that stands over three combined standard errors above the dip between it and any higher one. The search starts after the first bin that lies wholly above 0.1 THz, and at most the ten highest are listed.

| Energy (meV) | THz | S (fm² per meV and atom) | Standard error of S over ten batches of directions |
| --- | --- | --- | --- |
| 3.0 | 0.72 | 0.3414 | ±0.0077 |
| 4.7 | 1.13 | 0.3223 | ±0.0121 |
| 9.0 | 2.16 | 0.1830 | ±0.0025 |
| 10.7 | 2.58 | 0.1961 | ±0.0043 |
| 13.2 | 3.20 | 0.2096 | ±0.0048 |
| 17.5 | 4.23 | 0.1292 | ±0.0029 |
| 19.2 | 4.64 | 0.0911 | ±0.0021 |
| 21.7 | 5.26 | 0.0735 | ±0.0011 |
| 27.7 | 6.70 | 0.0517 | ±0.0013 |
| 29.4 | 7.11 | 0.0390 | ±0.0009 |

### Limits

As a test, six supercells were drawn from the harmonic phonons' own distribution of displacements, with zero-point motion. This is the rms force that the harmonic constants miss in them, as a share of the whole, at the first of 100, 300 and 600 K where it passes 40%. The test's supercell is smaller than the phonons', and has harmonic constants of its own. A large share need not shift an element's mean frequency much.

| T (K) | All atoms of F1 | Si | Ti | Se | Pb |
| --- | --- | --- | --- | --- | --- |
| 300 | 23% | 18% | 23% | 23% | 47% |

The bars cover the sampling alone. Incoherent scattering, absorption, scattering by several phonons and the modes' widths are left out, as is which Q and E an instrument can reach. With the force constants interpolated between the supercell's own wave vectors, F1 has imaginary modes down to 0.37i THz, which are left out of any sum that meets them. At q = (1/2, 0, 0) in the conventional cell's reciprocal axes, interpolation gives 0.37i THz, and a supercell that holds that wave vector gives 0.37i THz. So the structure may distort when cold, and values that hang on the lowest modes are unsure. For Pb in F1 47% of the rms force isn't harmonic at 300 K, so that element's motion is rough from there. No separate long-range electric term is added to the phonons, so the splitting of longitudinal from transverse optical modes is missing at Γ and rough near it.

## Powder patterns and thermal motion of polymorph F1

DFT here is VASP in r²SCAN+rVV10.

The phonons here are calculated in the learned interatomic potential that was used for the structure search.

A powder pattern is how a laboratory would recognise the phase. The lines' places follow from the cell by Bragg's law, λ = 2d sin θ, and their strengths from the structure factor F = Σ f·exp(−2π² g·U·g)·exp(2πi g·r), summed over the atoms. Here g is the reciprocal vector of length 1/d, r an atom's place, U its tensor of mean square displacements, and f its scattering strength. For X-rays f starts at the atomic number and falls with sin θ/λ, and for neutrons it's a fixed length, which doesn't grow with the atomic number. Both come from standard tables for neutral, natural atoms. The wavelength is set to λ = 1.5406 Å (copper Kα₁) throughout.

Polymorph F1's values are those of ordering F1-1 (P1, 42 atoms) alone. It stands for 100% of the weight at 300 K, which is its own and that of any other orderings that weren't calculated and are assigned to it. It is periodic, so disorder among the sites isn't included.

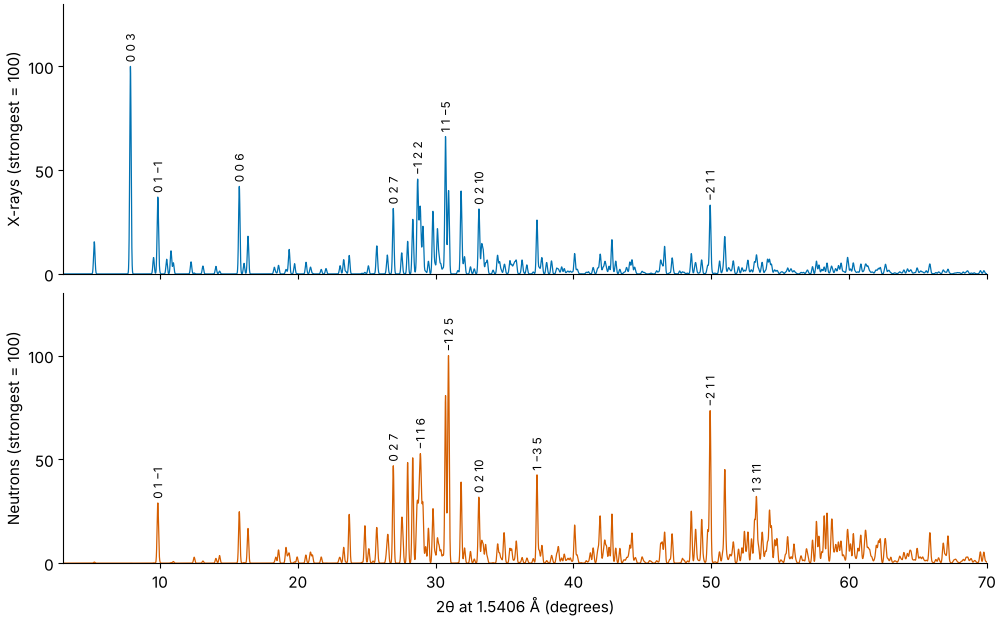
The calculated powder pattern of F1, for X-rays (top) and neutrons (bottom). Lines are given a full width of 0.12°, and some strong peaks are labelled, in the conventional cell of F1, by the reflection that adds the most at their top.

### Polymorph F1

DFT's static cell, in P1, has a = 3.646, b = 9.404 and c = 33.443 Å, with α = 90.5°, β = 93.1° and γ = 101.1°. The thermal strain comes from the learned potential's phonons in twelve strained cells. To first order it is the elastic compliance times Σ E·γ/V, where E is a mode's energy with its zero-point part, γ its Grüneisen tensor and V the volume. At 300 K that gives 0.11%, 0.40% and 0.96% along a, b and c. The cell then has a = 3.650, b = 9.442 and c = 33.765 Å, with α = 90.5°, β = 93.1° and γ = 101.1°, which is 1.5% larger in volume. The fractional coordinates are left as DFT's.

#### Thermal motion

An atom of mass m has U = Σ E·e·e*/(m·ω²), averaged over the mesh's wave vectors and summed over the branches, where E is a mode's energy with its zero-point part and e the atom's part of its eigenvector. These come from the learned potential's harmonic phonons, on a mesh of 22×8×2. A finite mesh misses a little of the longest waves' motion. At 300 K the distinct sites have the following, in Å², with B = 8π²U for the mean.

| Element and Wyckoff letter | x | y | z | Least U | Middle | Greatest | Mean U | B |
| --- | --- | --- | --- | --- | --- | --- | --- | --- |
| Si a | 0.7854 | 0.4009 | 0.8838 | 0.0095 | 0.0179 | 0.0230 | 0.0168 | 1.32 |
| Si a | 0.9480 | 0.7170 | 0.8939 | 0.0094 | 0.0180 | 0.0226 | 0.0167 | 1.32 |
| Si a | 0.5514 | 0.0727 | 0.7480 | 0.0085 | 0.0115 | 0.0216 | 0.0139 | 1.10 |
| Si a | 0.4606 | 0.0730 | 0.5625 | 0.0097 | 0.0134 | 0.0190 | 0.0140 | 1.11 |
| Si a | 0.6142 | 0.3942 | 0.5500 | 0.0097 | 0.0133 | 0.0187 | 0.0139 | 1.10 |
| Si a | 0.5244 | 0.3939 | 0.3660 | 0.0082 | 0.0111 | 0.0198 | 0.0130 | 1.03 |
| Si a | 0.1202 | 0.7232 | 0.2269 | 0.0092 | 0.0159 | 0.0187 | 0.0146 | 1.15 |
| Si a | 0.2736 | 0.0408 | 0.2165 | 0.0097 | 0.0152 | 0.0216 | 0.0155 | 1.22 |
| Si a | 0.1824 | 0.0436 | 0.0297 | 0.0085 | 0.0119 | 0.0233 | 0.0146 | 1.15 |
| Ti a | 0.8829 | 0.7767 | 0.7065 | 0.0093 | 0.0123 | 0.0165 | 0.0127 | 1.00 |
| Ti a | 0.1924 | 0.6907 | 0.4058 | 0.0093 | 0.0117 | 0.0168 | 0.0126 | 1.00 |
| Ti a | 0.8508 | 0.3398 | 0.0710 | 0.0093 | 0.0130 | 0.0167 | 0.0130 | 1.03 |
| Se a | 0.0121 | 0.9625 | 0.7797 | 0.0094 | 0.0134 | 0.0189 | 0.0139 | 1.10 |
| Se a | 0.8480 | 0.5769 | 0.8370 | 0.0156 | 0.0188 | 0.0275 | 0.0206 | 1.63 |
| Se a | 0.5285 | 0.8737 | 0.8986 | 0.0106 | 0.0168 | 0.0473 | 0.0249 | 1.97 |
| Se a | 0.3430 | 0.6566 | 0.7462 | 0.0100 | 0.0121 | 0.0147 | 0.0123 | 0.97 |
| Se a | 0.7850 | 0.6395 | 0.6477 | 0.0135 | 0.0211 | 0.0245 | 0.0197 | 1.56 |
| Se a | 0.6736 | 0.3097 | 0.7555 | 0.0112 | 0.0188 | 0.0399 | 0.0233 | 1.84 |
| Se a | 0.4703 | 0.9728 | 0.6847 | 0.0116 | 0.0128 | 0.0200 | 0.0148 | 1.17 |
| Se a | 0.8854 | 0.5410 | 0.9406 | 0.0156 | 0.0187 | 0.0282 | 0.0209 | 1.65 |
| Se a | 0.2048 | 0.2442 | 0.8788 | 0.0106 | 0.0168 | 0.0477 | 0.0251 | 1.98 |
| Se a | 0.2895 | 0.8261 | 0.4649 | 0.0137 | 0.0217 | 0.0239 | 0.0198 | 1.56 |
| Se a | 0.4972 | 0.2038 | 0.5050 | 0.0148 | 0.0166 | 0.0187 | 0.0167 | 1.32 |
| Se a | 0.1868 | 0.5469 | 0.5429 | 0.0106 | 0.0126 | 0.0289 | 0.0174 | 1.37 |
| Se a | 0.6069 | 0.4968 | 0.4288 | 0.0114 | 0.0127 | 0.0183 | 0.0141 | 1.12 |
| Se a | 0.0624 | 0.5019 | 0.3337 | 0.0089 | 0.0132 | 0.0183 | 0.0135 | 1.06 |
| Se a | 0.4024 | 0.1574 | 0.3584 | 0.0108 | 0.0198 | 0.0389 | 0.0232 | 1.83 |
| Se a | 0.7324 | 0.8110 | 0.3659 | 0.0100 | 0.0119 | 0.0152 | 0.0124 | 0.98 |
| Se a | 0.5777 | 0.2634 | 0.6075 | 0.0149 | 0.0165 | 0.0186 | 0.0167 | 1.32 |
| Se a | 0.8879 | 0.9201 | 0.5695 | 0.0106 | 0.0126 | 0.0295 | 0.0176 | 1.39 |
| Se a | 0.9485 | 0.4760 | 0.1299 | 0.0138 | 0.0216 | 0.0271 | 0.0208 | 1.64 |
| Se a | 0.1579 | 0.8557 | 0.1697 | 0.0162 | 0.0163 | 0.0188 | 0.0171 | 1.35 |
| Se a | 0.8479 | 0.1954 | 0.2108 | 0.0109 | 0.0143 | 0.0403 | 0.0218 | 1.72 |
| Se a | 0.2638 | 0.1443 | 0.0929 | 0.0115 | 0.0130 | 0.0219 | 0.0155 | 1.22 |
| Se a | 0.7215 | 0.1536 | 0.9978 | 0.0094 | 0.0139 | 0.0196 | 0.0143 | 1.13 |
| Se a | 0.0607 | 0.8067 | 0.0225 | 0.0116 | 0.0189 | 0.0427 | 0.0244 | 1.93 |
| Se a | 0.3910 | 0.4603 | 0.0313 | 0.0099 | 0.0124 | 0.0150 | 0.0124 | 0.98 |
| Se a | 0.2353 | 0.9079 | 0.2731 | 0.0164 | 0.0192 | 0.0230 | 0.0195 | 1.54 |
| Se a | 0.5460 | 0.5687 | 0.2325 | 0.0097 | 0.0150 | 0.0288 | 0.0179 | 1.41 |
| Pb a | 0.1999 | 0.4246 | 0.6920 | 0.0153 | 0.0159 | 0.1294 | 0.0535 | 4.23 |
| Pb a | 0.8749 | 0.0404 | 0.4216 | 0.0152 | 0.0160 | 0.1334 | 0.0548 | 4.33 |
| Pb a | 0.5342 | 0.6908 | 0.0864 | 0.0151 | 0.0164 | 0.1359 | 0.0558 | 4.41 |

| T (K) | Mean U of Si | Mean U of Ti | Mean U of Se | Mean U of Pb |
| --- | --- | --- | --- | --- |
| 0 | 0.0026 | 0.0022 | 0.0022 | 0.0021 |
| 100 | 0.0058 | 0.0049 | 0.0065 | 0.0184 |
| 200 | 0.0102 | 0.0087 | 0.0122 | 0.0365 |
| 300 | 0.0148 | 0.0128 | 0.0182 | 0.0547 |
| 400 | 0.0194 | 0.0169 | 0.0241 | 0.0729 |
| 600 | 0.0289 | 0.0251 | 0.0361 | 0.1094 |
| 900 | 0.0431 | 0.0376 | 0.0540 | 0.1640 |

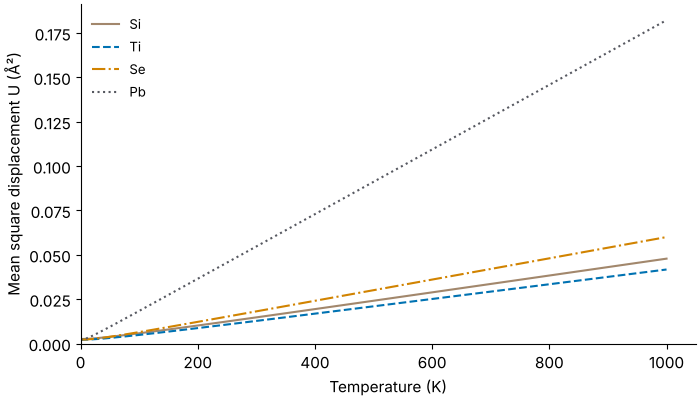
The harmonic mean square displacement along one direction in F1, averaged over directions and over each element's atoms. What remains at 0 K is zero-point motion.

#### The strongest X-ray line, worked through

For 0 0 3, d = 11.2368 Å, so 2θ = 7.86° and sin θ/λ = 0.0445 per Å. Each element's sum is over its atoms in the calculated cell of 42, and holds their phases and thermal factors.

| Element | f (electrons) | Sum, real part | Imaginary part |
| --- | --- | --- | --- |
| Si | 13.55 | −1.274 | −3.052 |
| Ti | 21.33 | 1.164 | 2.627 |
| Se | 33.42 | 0.175 | 0.011 |
| Pb | 81.00 | 0.729 | 2.421 |

Adding f times each sum gives |F| = 223.2 electrons. The line's strength is |F|² times the number of equivalent reflections, 2, times the Lorentz and polarisation factor (1 + cos²2θ)/(sin²θ·cos θ) = 422.6. Neutrons have the same form without the factor 1 + cos²2θ.

#### Lines

From 2θ = 3.1° to 70°, 498 distinct reflections reach 1% of the strongest for X-rays or for neutrons. These are the 150 strongest. Reflections that overlap are listed apart.

| h k l | d (Å) | 2θ (°) | Equivalents | X-ray F (electrons) | X-ray strength (strongest = 100) | Neutron F (fm) | Neutron strength (strongest = 100) |
| --- | --- | --- | --- | --- | --- | --- | --- |
| 0 0 2 | 16.8552 | 5.24 | 2 | 58.5 | 15.5 | 2.4 | 0.7 |
| 0 0 3 | 11.2368 | 7.86 | 2 | 223.2 | 100.0 | 1.6 | 0.1 |
| 0 1 0 | 9.2630 | 9.54 | 2 | 76.3 | 7.9 | 2.5 | 0.2 |
| 0 1 −1 | 8.9747 | 9.85 | 2 | 169.7 | 36.7 | 33.4 | 39.6 |
| 0 0 4 | 8.4276 | 10.49 | 2 | 79.4 | 7.1 | 1.9 | 0.1 |
| 0 1 −2 | 8.1823 | 10.80 | 2 | 102.6 | 11.1 | 3.3 | 0.3 |
| 0 0 6 | 5.6184 | 15.76 | 2 | 293.0 | 42.2 | 49.4 | 34.0 |
| 0 1 5 | 5.4035 | 16.39 | 2 | 200.2 | 18.2 | 42.2 | 23.0 |
| 0 1 6 | 4.7647 | 18.61 | 2 | 109.0 | 4.2 | 29.5 | 8.8 |
| 0 2 0 | 4.6315 | 19.15 | 2 | 80.6 | 2.1 | 32.9 | 10.3 |
| 0 2 1 | 4.5770 | 19.38 | 2 | 190.6 | 11.7 | 25.5 | 6.1 |
| 0 1 7 | 4.2407 | 20.93 | 2 | 107.2 | 3.1 | 28.3 | 6.4 |
| 0 1 8 | 3.8090 | 23.33 | 2 | 177.3 | 6.9 | 40.1 | 10.4 |
| 0 0 9 | 3.7456 | 23.74 | 2 | 205.4 | 8.9 | 71.7 | 32.3 |
| 1 0 −1 | 3.5775 | 24.87 | 2 | 43.4 | 0.4 | 42.5 | 10.4 |
| 1 −1 0 | 3.5770 | 24.87 | 2 | 43.9 | 0.4 | 43.0 | 10.6 |
| 1 0 2 | 3.4593 | 25.73 | 2 | 186.8 | 6.2 | 42.3 | 9.6 |
| −1 1 3 | 3.4577 | 25.74 | 2 | 188.0 | 6.3 | 42.0 | 9.5 |
| 1 0 3 | 3.3540 | 26.56 | 2 | 45.3 | 0.3 | 35.5 | 6.4 |
| −1 1 4 | 3.3522 | 26.57 | 2 | 48.3 | 0.4 | 36.0 | 6.6 |
| 0 2 7 | 3.3077 | 26.93 | 2 | 441.8 | 31.5 | 114.4 | 64.5 |
| 1 −1 4 | 3.2362 | 27.54 | 2 | 181.7 | 5.1 | 51.7 | 12.6 |
| 1 0 −5 | 3.2354 | 27.55 | 2 | 177.9 | 4.9 | 50.8 | 12.2 |
| 1 0 4 | 3.2277 | 27.61 | 2 | 46.4 | 0.3 | 39.0 | 7.2 |
| −1 1 5 | 3.2258 | 27.63 | 2 | 50.4 | 0.4 | 40.1 | 7.5 |
| 0 1 −10 | 3.1869 | 27.98 | 2 | 324.6 | 15.7 | 120.5 | 66.6 |
| 0 1 10 | 3.1490 | 28.32 | 2 | 120.6 | 2.1 | 38.0 | 6.5 |
| 0 2 −8 | 3.1461 | 28.35 | 2 | 388.1 | 21.8 | 118.2 | 62.4 |
| 1 1 −2 | 3.1168 | 28.62 | 2 | 93.0 | 1.2 | 49.0 | 10.5 |
| 1 −2 1 | 3.1157 | 28.63 | 2 | 94.6 | 1.3 | 49.9 | 10.9 |
| 1 1 1 | 3.1091 | 28.69 | 2 | 393.0 | 21.8 | 59.1 | 15.3 |
| −1 2 2 | 3.1073 | 28.71 | 2 | 392.7 | 21.8 | 59.2 | 15.3 |
| 1 −1 5 | 3.0977 | 28.80 | 2 | 224.6 | 7.1 | 61.8 | 16.6 |
| 1 0 −6 | 3.0967 | 28.81 | 2 | 224.1 | 7.0 | 61.9 | 16.6 |
| 1 0 5 | 3.0885 | 28.89 | 2 | 239.6 | 8.0 | 60.7 | 15.9 |
| 0 2 8 | 3.0884 | 28.89 | 2 | 269.3 | 10.1 | 47.6 | 9.8 |
| 0 3 0 | 3.0877 | 28.89 | 2 | 114.1 | 1.8 | 57.4 | 14.2 |
| −1 1 6 | 3.0866 | 28.90 | 2 | 238.3 | 7.9 | 59.7 | 15.3 |
| 0 3 −1 | 3.0800 | 28.97 | 2 | 198.9 | 5.5 | 84.2 | 30.4 |
| 0 3 1 | 3.0696 | 29.07 | 2 | 191.8 | 5.1 | 67.8 | 19.6 |
| 1 1 −3 | 3.0672 | 29.09 | 2 | 253.4 | 8.8 | 45.4 | 8.8 |
| 1 −2 2 | 3.0665 | 29.10 | 2 | 256.5 | 9.0 | 45.5 | 8.8 |
| 0 3 −2 | 3.0472 | 29.29 | 2 | 86.7 | 1.0 | 49.9 | 10.5 |
| 0 3 2 | 3.0272 | 29.48 | 2 | 214.3 | 6.1 | 74.6 | 23.1 |
| 1 1 −4 | 2.9961 | 29.80 | 2 | 285.2 | 10.6 | 53.6 | 11.7 |
| 1 −2 3 | 2.9956 | 29.80 | 2 | 288.8 | 10.9 | 54.5 | 12.1 |
| 0 3 −3 | 2.9916 | 29.84 | 2 | 294.6 | 11.3 | 61.8 | 15.5 |
| 0 3 3 | 2.9633 | 30.13 | 2 | 408.1 | 21.2 | 63.2 | 15.9 |
| 0 2 −9 | 2.9392 | 30.39 | 2 | 175.5 | 3.8 | 45.0 | 8.0 |
| 1 1 −5 | 2.9078 | 30.72 | 2 | 524.9 | 33.6 | 121.1 | 56.3 |
| 1 −2 4 | 2.9076 | 30.73 | 2 | 514.5 | 32.3 | 119.0 | 54.3 |
| 0 1 11 | 2.8935 | 30.88 | 2 | 228.1 | 6.3 | 52.4 | 10.4 |
| 1 1 4 | 2.8892 | 30.93 | 2 | 263.0 | 8.3 | 119.8 | 54.4 |
| −1 2 5 | 2.8871 | 30.95 | 2 | 259.2 | 8.1 | 119.0 | 53.6 |
| 0 2 9 | 2.8863 | 30.96 | 2 | 428.3 | 22.0 | 86.5 | 28.3 |
| 0 0 12 | 2.8092 | 31.83 | 2 | 198.9 | 4.5 | 42.6 | 6.5 |
| 1 −2 5 | 2.8072 | 31.85 | 2 | 367.7 | 15.3 | 69.2 | 17.2 |
| 1 1 −6 | 2.8071 | 31.85 | 2 | 358.9 | 14.5 | 67.1 | 16.2 |
| 1 −1 7 | 2.8065 | 31.86 | 2 | 167.4 | 3.2 | 46.0 | 7.6 |
| 1 0 −8 | 2.8054 | 31.87 | 2 | 165.0 | 3.1 | 45.5 | 7.4 |
| 0 2 −10 | 2.7499 | 32.53 | 2 | 178.0 | 3.4 | 47.4 | 7.8 |
| 0 1 −12 | 2.7023 | 33.12 | 2 | 146.4 | 2.2 | 42.9 | 6.1 |
| 0 2 10 | 2.7018 | 33.13 | 2 | 350.6 | 12.7 | 81.8 | 22.3 |
| 1 −2 6 | 2.6990 | 33.17 | 2 | 298.4 | 9.2 | 52.2 | 9.1 |
| 1 1 −7 | 2.6988 | 33.17 | 2 | 298.3 | 9.2 | 52.0 | 9.0 |
| 0 3 6 | 2.6850 | 33.34 | 2 | 358.5 | 13.1 | 64.3 | 13.6 |
| 1 −1 8 | 2.6634 | 33.62 | 2 | 155.8 | 2.4 | 43.0 | 6.0 |
| 1 0 −9 | 2.6623 | 33.64 | 2 | 158.7 | 2.5 | 43.8 | 6.2 |
| 1 1 7 | 2.5651 | 34.95 | 2 | 123.6 | 1.4 | 56.7 | 9.7 |
| −1 2 8 | 2.5631 | 34.98 | 2 | 119.3 | 1.3 | 55.5 | 9.3 |
| 0 2 11 | 2.5342 | 35.39 | 2 | 263.4 | 6.2 | 56.4 | 9.4 |
| 1 2 3 | 2.5032 | 35.84 | 2 | 189.8 | 3.1 | 50.8 | 7.4 |
| −1 3 4 | 2.5015 | 35.87 | 2 | 189.5 | 3.1 | 51.0 | 7.5 |
| 1 2 −6 | 2.4054 | 37.35 | 2 | 359.6 | 10.3 | 95.5 | 24.4 |
| 1 −3 5 | 2.4050 | 37.36 | 2 | 361.8 | 10.4 | 95.8 | 24.5 |
| 0 3 −9 | 2.4045 | 37.37 | 2 | 254.8 | 5.2 | 59.4 | 9.4 |
| 0 2 12 | 2.3824 | 37.73 | 2 | 268.8 | 5.6 | 55.7 | 8.2 |
| 0 0 15 | 2.2474 | 40.09 | 2 | 368.8 | 9.3 | 99.5 | 23.3 |
| 0 4 5 | 2.1778 | 41.43 | 2 | 206.4 | 2.7 | 63.2 | 8.9 |
| 0 2 −14 | 2.1528 | 41.93 | 2 | 291.7 | 5.3 | 93.7 | 19.1 |
| 1 0 12 | 2.1513 | 41.96 | 2 | 202.9 | 2.5 | 53.1 | 6.1 |
| 1 3 −2 | 2.1365 | 42.27 | 2 | 180.0 | 2.0 | 55.4 | 6.6 |
| 1 −4 1 | 2.1356 | 42.29 | 2 | 183.6 | 2.0 | 55.9 | 6.7 |
| 1 3 2 | 2.1119 | 42.78 | 2 | 372.3 | 8.2 | 86.0 | 15.5 |
| −1 4 3 | 2.1106 | 42.81 | 2 | 370.0 | 8.1 | 85.0 | 15.1 |
| 1 0 13 | 2.0455 | 44.24 | 2 | 236.1 | 3.0 | 67.4 | 9.0 |
| −1 1 14 | 2.0444 | 44.27 | 2 | 242.2 | 3.2 | 68.5 | 9.3 |
| 1 −3 11 | 1.9581 | 46.33 | 2 | 255.4 | 3.2 | 57.8 | 6.1 |
| 1 0 −15 | 1.9528 | 46.46 | 2 | 193.9 | 1.8 | 58.2 | 6.2 |
| 1 0 14 | 1.9474 | 46.60 | 2 | 355.2 | 6.1 | 65.3 | 7.7 |
| −1 1 15 | 1.9463 | 46.63 | 2 | 351.3 | 6.0 | 64.2 | 7.4 |
| 0 4 −10 | 1.9255 | 47.16 | 2 | 377.6 | 6.7 | 103.4 | 19.0 |
| 1 3 8 | 1.8740 | 48.54 | 2 | 336.8 | 5.0 | 103.2 | 18.0 |
| −1 4 9 | 1.8728 | 48.57 | 2 | 340.0 | 5.1 | 103.4 | 18.0 |
| 1 −1 15 | 1.8623 | 48.86 | 2 | 207.0 | 1.9 | 75.8 | 9.6 |
| 1 0 −16 | 1.8615 | 48.89 | 2 | 201.7 | 1.8 | 74.1 | 9.2 |
| 1 3 −10 | 1.8467 | 49.31 | 2 | 271.6 | 3.2 | 91.6 | 13.8 |
| 1 −4 9 | 1.8465 | 49.31 | 2 | 270.0 | 3.1 | 91.1 | 13.6 |
| 0 4 11 | 1.8313 | 49.75 | 2 | 282.5 | 3.3 | 108.8 | 19.2 |
| −2 1 1 | 1.8252 | 49.93 | 2 | 886.6 | 32.7 | 249.3 | 100.0 |
| 1 2 13 | 1.7901 | 50.98 | 2 | 195.8 | 1.5 | 64.6 | 6.5 |
| 1 4 −2 | 1.7900 | 50.98 | 2 | 405.9 | 6.5 | 123.5 | 23.7 |
| 1 −5 1 | 1.7893 | 51.00 | 2 | 402.6 | 6.4 | 123.2 | 23.6 |
| −1 3 14 | 1.7889 | 51.01 | 2 | 193.8 | 1.5 | 63.8 | 6.3 |
| 0 5 −6 | 1.7692 | 51.62 | 2 | 229.5 | 2.0 | 68.3 | 7.1 |
| 1 −3 14 | 1.7447 | 52.40 | 2 | 139.7 | 0.7 | 78.5 | 9.1 |
| 1 2 −15 | 1.7444 | 52.41 | 2 | 141.3 | 0.7 | 79.5 | 9.4 |
| 0 1 19 | 1.7366 | 52.66 | 2 | 218.9 | 1.8 | 87.7 | 11.3 |
| 1 4 −6 | 1.7287 | 52.92 | 2 | 94.3 | 0.3 | 65.4 | 6.2 |
| 1 −5 5 | 1.7282 | 52.94 | 2 | 93.4 | 0.3 | 65.0 | 6.2 |
| 1 2 14 | 1.7226 | 53.12 | 2 | 286.7 | 3.0 | 97.2 | 13.7 |
| −1 3 15 | 1.7215 | 53.16 | 2 | 287.8 | 3.0 | 97.1 | 13.7 |
| 0 5 7 | 1.7184 | 53.26 | 2 | 178.4 | 1.1 | 88.4 | 11.3 |
| 1 3 11 | 1.7181 | 53.27 | 2 | 346.5 | 4.3 | 109.5 | 17.3 |
| −1 4 12 | 1.7170 | 53.31 | 2 | 342.6 | 4.2 | 109.0 | 17.2 |
| 1 1 16 | 1.7060 | 53.68 | 2 | 267.9 | 2.5 | 77.1 | 8.5 |
| −1 2 17 | 1.7050 | 53.72 | 2 | 265.9 | 2.5 | 76.9 | 8.4 |
| 1 0 17 | 1.6944 | 54.08 | 2 | 299.2 | 3.1 | 67.2 | 6.4 |
| −1 1 18 | 1.6936 | 54.11 | 2 | 297.5 | 3.1 | 66.3 | 6.2 |
| 1 −4 12 | 1.6901 | 54.23 | 2 | 296.8 | 3.0 | 107.4 | 16.2 |
| 1 3 −13 | 1.6901 | 54.23 | 2 | 300.7 | 3.1 | 108.9 | 16.7 |
| 1 4 6 | 1.6867 | 54.35 | 2 | 249.5 | 2.1 | 87.5 | 10.7 |
| −1 5 7 | 1.6857 | 54.38 | 2 | 252.0 | 2.2 | 87.7 | 10.8 |
| 1 −3 15 | 1.6792 | 54.61 | 2 | 144.9 | 0.7 | 71.1 | 7.0 |
| 1 2 −16 | 1.6790 | 54.62 | 2 | 142.2 | 0.7 | 69.7 | 6.8 |
| 1 4 −8 | 1.6749 | 54.76 | 2 | 122.9 | 0.5 | 67.0 | 6.2 |
| 1 −5 7 | 1.6746 | 54.77 | 2 | 123.5 | 0.5 | 67.9 | 6.4 |
| 0 1 20 | 1.6529 | 55.55 | 2 | 282.4 | 2.6 | 102.6 | 14.2 |
| 2 −1 8 | 1.6411 | 55.99 | 2 | 152.4 | 0.7 | 67.3 | 6.1 |
| −2 1 10 | 1.6404 | 56.01 | 2 | 152.5 | 0.7 | 69.1 | 6.4 |
| 0 0 21 | 1.6053 | 57.35 | 2 | 334.7 | 3.4 | 104.0 | 13.9 |
| 2 1 6 | 1.5986 | 57.61 | 2 | 315.9 | 3.0 | 102.8 | 13.5 |
| −2 3 8 | 1.5976 | 57.65 | 2 | 322.3 | 3.1 | 103.6 | 13.7 |
| 0 2 −20 | 1.5934 | 57.82 | 2 | 378.1 | 4.3 | 117.6 | 17.6 |
| 2 −2 9 | 1.5841 | 58.19 | 2 | 236.2 | 1.6 | 111.2 | 15.6 |
| 2 0 −11 | 1.5836 | 58.21 | 2 | 237.8 | 1.7 | 111.3 | 15.6 |
| 2 −3 7 | 1.5788 | 58.41 | 2 | 289.1 | 2.4 | 110.1 | 15.2 |
| 2 1 −9 | 1.5787 | 58.41 | 2 | 286.3 | 2.4 | 109.2 | 14.9 |
| 2 2 −2 | 1.5706 | 58.74 | 2 | 142.5 | 0.6 | 76.7 | 7.3 |
| 2 −4 0 | 1.5699 | 58.77 | 2 | 144.7 | 0.6 | 78.5 | 7.6 |
| 2 1 8 | 1.5432 | 59.89 | 2 | 318.2 | 2.8 | 79.3 | 7.6 |
| −2 3 10 | 1.5421 | 59.93 | 2 | 326.2 | 2.9 | 81.5 | 8.0 |
| 0 6 −3 | 1.5333 | 60.31 | 2 | 371.3 | 3.7 | 122.2 | 17.8 |
| 0 6 3 | 1.5257 | 60.65 | 2 | 165.5 | 0.7 | 84.3 | 8.4 |
| 2 1 9 | 1.5130 | 61.21 | 2 | 268.7 | 1.9 | 77.6 | 7.0 |
| −2 3 11 | 1.5119 | 61.26 | 2 | 255.4 | 1.7 | 74.1 | 6.4 |
| 2 −1 14 | 1.4172 | 65.85 | 2 | 289.3 | 1.9 | 92.9 | 9.0 |
| −2 1 16 | 1.4164 | 65.89 | 2 | 285.8 | 1.8 | 92.8 | 9.0 |
| 2 −3 13 | 1.3924 | 67.18 | 2 | 225.8 | 1.1 | 85.6 | 7.5 |
| 2 1 −15 | 1.3920 | 67.20 | 2 | 224.1 | 1.1 | 84.9 | 7.3 |

### Limits

As a test, six supercells were drawn from the harmonic phonons' own distribution of displacements, with zero-point motion. This is the rms force that the harmonic constants miss in them, as a share of the whole, at the first of 100, 300 and 600 K where it passes 40%. The test's supercell is smaller than the phonons', and has harmonic constants of its own. A large share need not shift an element's mean frequency much.

| T (K) | All atoms of F1 | Si | Ti | Se | Pb |
| --- | --- | --- | --- | --- | --- |
| 300 | 23% | 18% | 23% | 23% | 47% |

Texture, absorption, anomalous scattering and diffuse scattering are left out. Each ordering is periodic, so lines that come only from its order would be weaker, broader or absent in a disordered sample. With the force constants interpolated between the supercell's own wave vectors, F1 has imaginary modes down to 0.37i THz, which are left out of any sum that meets them. At q = (1/2, 0, 0) in the conventional cell's reciprocal axes, interpolation gives 0.37i THz, and a supercell that holds that wave vector gives 0.37i THz. So the structure may distort when cold, and values that hang on the lowest modes are unsure. For Pb in F1 47% of the rms force isn't harmonic at 300 K, so that element's motion is rough from there. No separate long-range electric term is added to the phonons, so the splitting of longitudinal from transverse optical modes is missing at Γ and rough near it.

## Local structure and the atoms' vibrations of polymorph F1

The phonons here are calculated in the learned interatomic potential that was used for the structure search.

Total scattering and X-ray absorption fine structure see distances between atoms, blurred by vibration. Neighbours tend to move together, so the blur is less than their separate motions would give. For two atoms joined by the unit vector d, the mean square relative displacement is σ² = d·U₁·d + d·U₂·d − 2⟨(d·u₁)(d·u₂)⟩, where U is an atom's own mean square displacement and the last term is summed over all the phonons with their phases.

Polymorph F1's values are those of ordering F1-1 (P1, 42 atoms) alone. It stands for 100% of the weight at 300 K, which is its own and that of any other orderings that weren't calculated and are assigned to it. It is periodic, so disorder among the sites isn't included.

### Polymorph F1

The phonons are the learned potential's, from a supercell of 1512 atoms and a mesh of 22×8×2 wave vectors. Distances are those of its static structure, with no thermal expansion.

#### Near contacts

Each row is a set of contacts that symmetry makes equal, in the first shell of its two elements. Two elements are listed if their shortest distance is within 1.25 times the larger of their nearest-neighbour distances. A shell ends at the widest gap in their distances that begins within 1.35 times the shortest. σ² is in Å². The last column is the share of the two atoms' separate motion at 300 K that their moving together removes.

| Pair | Length (Å) | In the primitive cell | σ² at 20 K | σ² at 100 K | σ² at 200 K | σ² at 300 K | σ² at 450 K | σ² at 600 K | Correlation |
| --- | --- | --- | --- | --- | --- | --- | --- | --- | --- |
| Si–Se | 2.197 | 1 | 0.0018 | 0.0019 | 0.0021 | 0.0026 | 0.0034 | 0.0042 | 88% |
| Si–Se | 2.199 | 1 | 0.0018 | 0.0019 | 0.0022 | 0.0026 | 0.0034 | 0.0043 | 89% |
| Si–Se | 2.201 | 1 | 0.0019 | 0.0019 | 0.0022 | 0.0026 | 0.0035 | 0.0044 | 89% |
| Si–Se | 2.267 | 1 | 0.0020 | 0.0020 | 0.0023 | 0.0028 | 0.0037 | 0.0047 | 93% |
| Si–Se | 2.267 | 1 | 0.0020 | 0.0020 | 0.0023 | 0.0028 | 0.0037 | 0.0047 | 93% |
| Si–Se | 2.268 | 1 | 0.0020 | 0.0020 | 0.0023 | 0.0028 | 0.0037 | 0.0047 | 94% |
| Si–Se | 2.268 | 1 | 0.0020 | 0.0020 | 0.0023 | 0.0028 | 0.0037 | 0.0047 | 93% |
| Si–Se | 2.269 | 1 | 0.0020 | 0.0020 | 0.0023 | 0.0028 | 0.0038 | 0.0048 | 92% |
| Si–Se | 2.270 | 1 | 0.0020 | 0.0020 | 0.0023 | 0.0028 | 0.0038 | 0.0048 | 93% |
| Si–Se | 2.277 | 1 | 0.0021 | 0.0021 | 0.0025 | 0.0030 | 0.0040 | 0.0051 | 92% |
| Si–Se | 2.278 | 1 | 0.0020 | 0.0021 | 0.0024 | 0.0029 | 0.0039 | 0.0050 | 92% |
| Si–Se | 2.279 | 1 | 0.0020 | 0.0021 | 0.0024 | 0.0029 | 0.0039 | 0.0050 | 92% |
| Si–Se | 2.279 | 1 | 0.0020 | 0.0021 | 0.0024 | 0.0029 | 0.0039 | 0.0050 | 91% |
| Si–Se | 2.279 | 1 | 0.0021 | 0.0021 | 0.0025 | 0.0031 | 0.0041 | 0.0052 | 93% |
| Si–Se | 2.280 | 1 | 0.0021 | 0.0021 | 0.0025 | 0.0031 | 0.0041 | 0.0052 | 92% |
| Si–Se | 2.281 | 1 | 0.0021 | 0.0021 | 0.0024 | 0.0029 | 0.0039 | 0.0050 | 90% |
| Si–Se | 2.281 | 1 | 0.0021 | 0.0021 | 0.0024 | 0.0029 | 0.0039 | 0.0050 | 90% |
| Si–Se | 2.283 | 1 | 0.0021 | 0.0021 | 0.0024 | 0.0030 | 0.0039 | 0.0050 | 91% |
| Si–Se | 2.305 | 2 | 0.0021 | 0.0022 | 0.0026 | 0.0032 | 0.0043 | 0.0055 | 86% |
| Si–Se | 2.305 | 2 | 0.0021 | 0.0022 | 0.0026 | 0.0032 | 0.0043 | 0.0055 | 86% |
| Si–Se | 2.309 | 2 | 0.0021 | 0.0022 | 0.0026 | 0.0032 | 0.0043 | 0.0055 | 86% |
| Si–Se | 2.310 | 2 | 0.0022 | 0.0022 | 0.0026 | 0.0032 | 0.0044 | 0.0056 | 87% |
| Si–Se | 2.314 | 2 | 0.0022 | 0.0022 | 0.0026 | 0.0033 | 0.0044 | 0.0057 | 87% |
| Si–Se | 2.314 | 2 | 0.0022 | 0.0022 | 0.0026 | 0.0033 | 0.0044 | 0.0057 | 87% |
| Si–Se | 2.335 | 2 | 0.0023 | 0.0024 | 0.0028 | 0.0035 | 0.0048 | 0.0062 | 84% |
| Si–Se | 2.336 | 2 | 0.0023 | 0.0024 | 0.0029 | 0.0036 | 0.0049 | 0.0063 | 85% |
| Si–Se | 2.337 | 2 | 0.0023 | 0.0024 | 0.0029 | 0.0036 | 0.0049 | 0.0063 | 85% |
| Ti–Se | 2.304 | 1 | 0.0017 | 0.0020 | 0.0026 | 0.0033 | 0.0047 | 0.0061 | 88% |
| Ti–Se | 2.305 | 1 | 0.0017 | 0.0019 | 0.0025 | 0.0033 | 0.0046 | 0.0059 | 88% |
| Ti–Se | 2.305 | 1 | 0.0017 | 0.0019 | 0.0025 | 0.0032 | 0.0045 | 0.0058 | 88% |
| Ti–Se | 2.534 | 2 | 0.0024 | 0.0028 | 0.0040 | 0.0054 | 0.0078 | 0.0102 | 77% |
| Ti–Se | 2.534 | 2 | 0.0024 | 0.0028 | 0.0040 | 0.0055 | 0.0079 | 0.0103 | 77% |
| Ti–Se | 2.539 | 2 | 0.0025 | 0.0029 | 0.0041 | 0.0056 | 0.0081 | 0.0106 | 77% |
| Ti–Se | 2.665 | 2 | 0.0028 | 0.0034 | 0.0051 | 0.0071 | 0.0103 | 0.0135 | 72% |
| Ti–Se | 2.666 | 2 | 0.0028 | 0.0034 | 0.0051 | 0.0071 | 0.0104 | 0.0136 | 71% |
| Ti–Se | 2.667 | 2 | 0.0028 | 0.0034 | 0.0051 | 0.0071 | 0.0103 | 0.0135 | 71% |
| Ti–Se | 2.901 | 1 | 0.0036 | 0.0054 | 0.0091 | 0.0131 | 0.0194 | 0.0256 | 58% |
| Ti–Se | 2.919 | 1 | 0.0037 | 0.0056 | 0.0094 | 0.0136 | 0.0201 | 0.0266 | 57% |
| Ti–Se | 2.919 | 1 | 0.0037 | 0.0056 | 0.0094 | 0.0136 | 0.0201 | 0.0266 | 58% |
| Pb–Se | 2.735 | 1 | 0.0018 | 0.0022 | 0.0035 | 0.0050 | 0.0074 | 0.0097 | 83% |
| Pb–Se | 2.738 | 1 | 0.0018 | 0.0023 | 0.0036 | 0.0051 | 0.0074 | 0.0098 | 84% |
| Pb–Se | 2.742 | 1 | 0.0018 | 0.0023 | 0.0037 | 0.0052 | 0.0076 | 0.0101 | 83% |
| Pb–Se | 2.958 | 2 | 0.0053 | 0.0178 | 0.0347 | 0.0517 | 0.0774 | 0.1031 | 60% |
| Pb–Se | 2.960 | 2 | 0.0046 | 0.0145 | 0.0279 | 0.0416 | 0.0623 | 0.0829 | 63% |
| Pb–Se | 2.969 | 2 | 0.0049 | 0.0160 | 0.0310 | 0.0462 | 0.0691 | 0.0921 | 63% |
| Pb–Se | 3.105 | 2 | 0.0077 | 0.0280 | 0.0549 | 0.0821 | 0.1230 | 0.1639 | 35% |
| Pb–Se | 3.108 | 2 | 0.0072 | 0.0257 | 0.0503 | 0.0752 | 0.1126 | 0.1501 | 37% |
| Pb–Se | 3.120 | 2 | 0.0070 | 0.0245 | 0.0481 | 0.0718 | 0.1075 | 0.1433 | 35% |
| Pb–Se | 3.628 | 2 | 0.0043 | 0.0121 | 0.0233 | 0.0346 | 0.0517 | 0.0689 | 27% |
| Pb–Se | 3.628 | 2 | 0.0042 | 0.0119 | 0.0229 | 0.0340 | 0.0508 | 0.0676 | 28% |
| Pb–Se | 3.631 | 2 | 0.0041 | 0.0115 | 0.0221 | 0.0329 | 0.0492 | 0.0655 | 28% |

Where a shell is narrow, a measurement sees its thermal σ² and the static variance of its lengths added together. By kind, and split at any gap of over 0.2 Å, these are:

| Pair | Contacts in the primitive cell | Mean length (Å) | Static variance (Å²) | Thermal σ² at 20 K (Å²) | At 300 K | Range of lengths (Å) | Range of σ² at 300 K |
| --- | --- | --- | --- | --- | --- | --- | --- |
| Si–Se | 36 | 2.290 | 0.0013 | 0.0021 | 0.0031 | 2.197 to 2.337 | 0.0026 to 0.0036 |
| Ti–Se from 2.30 Å | 3 | 2.305 | 0.0000 | 0.0017 | 0.0033 | 2.304 to 2.305 | 0.0032 to 0.0033 |
| Ti–Se from 2.53 Å | 12 | 2.601 | 0.0042 | 0.0026 | 0.0063 | 2.534 to 2.667 | 0.0054 to 0.0071 |
| Ti–Se from 2.90 Å | 3 | 2.913 | 0.0001 | 0.0036 | 0.0135 | 2.901 to 2.919 | 0.0131 to 0.0136 |
| Pb–Se from 2.73 Å | 3 | 2.738 | 0.0000 | 0.0018 | 0.0051 | 2.735 to 2.742 | 0.0050 to 0.0052 |
| Pb–Se from 2.96 Å | 12 | 3.037 | 0.0056 | 0.0061 | 0.0615 | 2.958 to 3.120 | 0.0416 to 0.0821 |
| Pb–Se from 3.63 Å | 6 | 3.629 | 0.0000 | 0.0042 | 0.0339 | 3.628 to 3.631 | 0.0329 to 0.0346 |

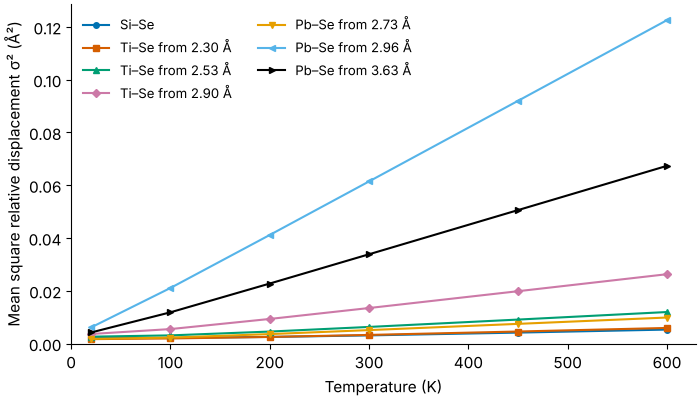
The mean σ² of each kind of near contact in F1. A stiff bond has a small value that rises slowly.

#### Pair distribution

Every pair within 13.5 Å adds a Gaussian of variance σ² at its distance. With ρᵢⱼ(r) the pairs of two elements per Å and per atom, each counted from both of its atoms, ρ the atoms per Å³ and w an element's weight, G(r) = Σ wᵢ·wⱼ·ρᵢⱼ(r)/(⟨w⟩²·r) − 4πr·ρ. Here ρ = 1/26.062. For X-rays w is taken as the atomic number, and for neutrons it is the natural element's scattering length in pymatgen's table. That length is negative for Ti, whose pairs with the other elements give negative peaks. At 300 K, in 1/Å²:

| r (Å) | X-rays | neutrons |
| --- | --- | --- |
| 1.20 | −0.58 | −0.58 |
| 1.30 | −0.63 | −0.63 |
| 1.40 | −0.68 | −0.68 |
| 1.50 | −0.72 | −0.72 |
| 1.60 | −0.77 | −0.77 |
| 1.70 | −0.82 | −0.82 |
| 1.80 | −0.87 | −0.87 |
| 1.90 | −0.92 | −0.92 |
| 2.00 | −0.96 | −0.96 |
| 2.10 | −0.97 | −0.93 |
| 2.20 | −0.19 | 0.30 |
| 2.30 | 1.28 | 2.22 |
| 2.40 | −0.46 | −0.42 |
| 2.50 | −0.65 | −1.53 |
| 2.60 | −0.35 | −1.55 |
| 2.70 | 0.16 | −0.94 |
| 2.80 | −0.05 | −0.75 |
| 2.90 | −0.42 | −0.89 |
| 3.00 | −0.51 | −0.89 |
| 3.10 | −0.70 | −0.98 |
| 3.20 | −0.84 | −1.04 |
| 3.30 | −0.66 | −0.83 |
| 3.40 | 0.37 | 0.23 |
| 3.50 | 2.08 | 2.04 |
| 3.60 | 3.41 | 3.71 |
| 3.70 | 3.43 | 4.03 |
| 3.80 | 2.60 | 3.38 |
| 3.90 | 1.26 | 1.94 |
| 4.00 | −0.12 | 0.27 |
| 4.10 | −0.61 | −0.32 |
| 4.20 | −0.55 | −0.27 |
| 4.30 | −0.53 | −0.37 |
| 4.40 | −0.63 | −0.73 |
| 4.50 | −0.68 | −1.07 |
| 4.60 | −0.70 | −1.22 |
| 4.70 | −0.74 | −1.05 |
| 4.80 | −0.85 | −0.88 |
| 4.90 | −0.92 | −0.81 |
| 5.00 | −0.72 | −0.45 |
| 5.10 | −0.41 | 0.03 |
| 5.20 | −0.39 | 0.11 |
| 5.30 | −0.61 | −0.26 |
| 5.40 | −0.81 | −0.66 |
| 5.50 | −0.87 | −0.82 |
| 5.60 | −0.78 | −0.98 |
| 5.70 | −0.63 | −1.36 |
| 5.80 | −0.26 | −1.26 |
| 5.90 | 0.27 | −0.63 |
| 6.00 | 0.76 | 0.11 |
| 6.10 | 1.16 | 0.78 |
| 6.20 | 1.46 | 1.38 |
| 6.30 | 1.48 | 1.69 |
| 6.40 | 1.01 | 1.36 |
| 6.50 | 0.27 | 0.55 |
| 6.60 | −0.27 | −0.14 |
| 6.70 | −0.42 | −0.35 |
| 6.80 | −0.26 | −0.09 |
| 6.90 | −0.01 | 0.31 |
| 7.00 | 0.31 | 0.69 |
| 7.10 | 0.79 | 1.23 |
| 7.20 | 1.08 | 1.60 |
| 7.30 | 0.75 | 1.25 |
| 7.40 | 0.12 | 0.51 |
| 7.50 | −0.32 | −0.04 |
| 7.60 | −0.47 | −0.37 |
| 7.70 | −0.51 | −0.65 |
| 7.80 | −0.57 | −0.87 |
| 7.90 | −0.65 | −0.93 |
| 8.00 | −0.60 | −0.78 |

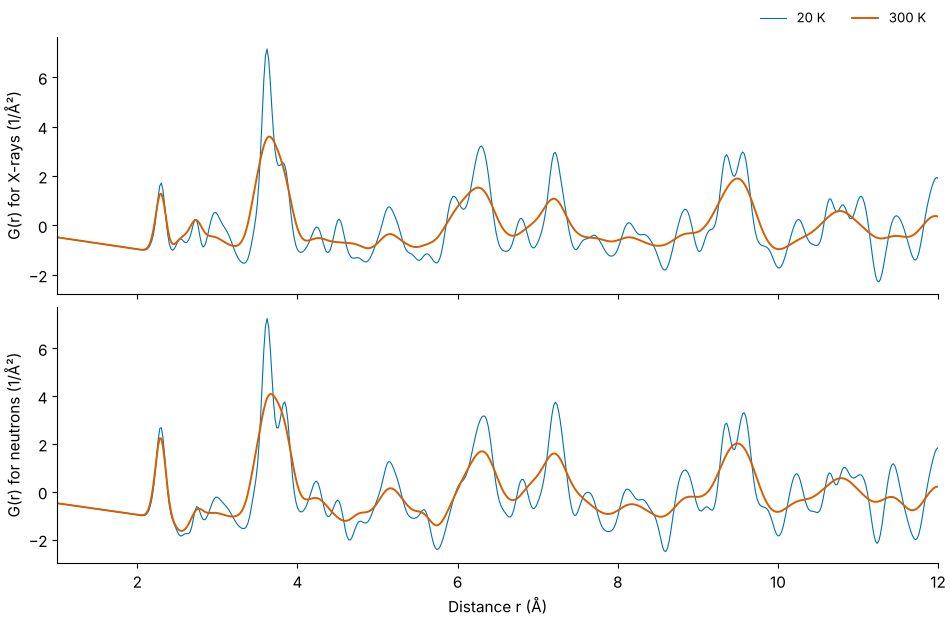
The reduced pair distribution function of F1 at 20 and 300 K, weighted for X-rays and for neutrons. The peaks' widths come from harmonic vibration alone, with no instrument's blur.

#### Kinetic energies and isotopes

An atom's kinetic energy K is half of its share of every mode's energy, and its mean force constant is its mass times its mean square angular frequency. K exceeds the classical 3kT/2 by an amount that, when hot, goes as the force constant over the mass, so among one element's sites the stiffest draws the heavy isotopes most. Modes too soft to count elsewhere are given their classical energy here. For a nominal isotope one unit heavier than the element's mean mass m, whether or not it has one, ln β = (K/kT − 3/2)/(m + 1), to first order in the mass. For the first site below at 300 K that is (49.473/25.852 − 1.5)/(28.09 + 1) = 14.22×10⁻³. Between two phases at equilibrium the difference of their 1000 ln β is the vibrational part of the fractionation, per thousand. In the heaviest elements the nucleus's size matters more.

| Element | Atoms | Nearest neighbour (Å) | K at 20 K (meV) | K at 300 K | K at 600 K | Force constant (N/m) | 1000 ln β at 300 K | At 600 K |
| --- | --- | --- | --- | --- | --- | --- | --- | --- |
| Si | 1 | 2.268 | 34.401 | 49.473 | 83.180 | 255 | 14.22 | 3.74 |
| Si | 1 | 2.267 | 34.398 | 49.473 | 83.180 | 255 | 14.22 | 3.74 |
| Si | 1 | 2.201 | 33.786 | 49.129 | 82.992 | 246 | 13.77 | 3.61 |
| Si | 1 | 2.279 | 34.170 | 49.340 | 83.106 | 252 | 14.05 | 3.69 |
| Si | 1 | 2.278 | 34.156 | 49.332 | 83.102 | 251 | 14.04 | 3.69 |
| Si | 1 | 2.197 | 33.995 | 49.250 | 83.059 | 249 | 13.93 | 3.66 |
| Si | 1 | 2.269 | 34.292 | 49.415 | 83.148 | 253 | 14.15 | 3.72 |
| Si | 1 | 2.267 | 34.295 | 49.406 | 83.143 | 253 | 14.13 | 3.72 |
| Si | 1 | 2.199 | 33.813 | 49.148 | 83.003 | 247 | 13.79 | 3.62 |
| Ti | 1 | 2.305 | 22.203 | 43.581 | 80.023 | 189 | 3.80 | 0.98 |
| Ti | 1 | 2.305 | 22.129 | 43.555 | 80.009 | 188 | 3.78 | 0.97 |
| Ti | 1 | 2.304 | 22.225 | 43.595 | 80.030 | 190 | 3.81 | 0.98 |
| Se | 1 | 2.336 | 13.882 | 40.927 | 78.654 | 139 | 1.04 | 0.27 |
| Se | 1 | 2.268 | 14.184 | 41.303 | 78.859 | 165 | 1.22 | 0.32 |
| Se | 1 | 2.314 | 13.069 | 40.840 | 78.613 | 133 | 1.00 | 0.26 |
| Se | 1 | 2.534 | 14.364 | 40.780 | 78.569 | 127 | 0.97 | 0.24 |
| Se | 1 | 2.305 | 11.547 | 40.374 | 78.371 | 103 | 0.77 | 0.20 |
| Se | 1 | 2.201 | 13.141 | 40.743 | 78.564 | 127 | 0.95 | 0.24 |
| Se | 1 | 2.280 | 13.905 | 40.863 | 78.620 | 134 | 1.01 | 0.26 |
| Se | 1 | 2.267 | 14.221 | 41.319 | 78.868 | 166 | 1.23 | 0.32 |
| Se | 1 | 2.314 | 13.062 | 40.836 | 78.611 | 133 | 1.00 | 0.26 |
| Se | 1 | 2.305 | 11.629 | 40.384 | 78.376 | 103 | 0.78 | 0.20 |
| Se | 1 | 2.279 | 14.151 | 41.233 | 78.820 | 160 | 1.19 | 0.31 |
| Se | 1 | 2.305 | 13.327 | 40.905 | 78.647 | 138 | 1.03 | 0.26 |
| Se | 1 | 2.277 | 13.945 | 40.876 | 78.627 | 135 | 1.01 | 0.26 |
| Se | 1 | 2.335 | 13.984 | 40.957 | 78.670 | 141 | 1.05 | 0.27 |
| Se | 1 | 2.197 | 13.174 | 40.763 | 78.576 | 129 | 0.96 | 0.25 |
| Se | 1 | 2.539 | 14.187 | 40.727 | 78.541 | 124 | 0.94 | 0.24 |
| Se | 1 | 2.278 | 14.176 | 41.244 | 78.826 | 161 | 1.19 | 0.31 |
| Se | 1 | 2.305 | 13.317 | 40.905 | 78.647 | 138 | 1.03 | 0.26 |
| Se | 1 | 2.304 | 11.623 | 40.395 | 78.382 | 104 | 0.78 | 0.20 |
| Se | 1 | 2.279 | 14.189 | 41.232 | 78.819 | 160 | 1.19 | 0.31 |
| Se | 1 | 2.310 | 13.113 | 40.863 | 78.626 | 135 | 1.01 | 0.26 |
| Se | 1 | 2.279 | 13.931 | 40.872 | 78.624 | 135 | 1.01 | 0.26 |
| Se | 1 | 2.337 | 13.875 | 40.922 | 78.652 | 138 | 1.04 | 0.26 |
| Se | 1 | 2.199 | 13.114 | 40.743 | 78.565 | 128 | 0.95 | 0.24 |
| Se | 1 | 2.534 | 14.377 | 40.782 | 78.570 | 127 | 0.97 | 0.25 |
| Se | 1 | 2.267 | 14.108 | 41.298 | 78.857 | 165 | 1.22 | 0.31 |
| Se | 1 | 2.309 | 13.376 | 40.900 | 78.644 | 137 | 1.03 | 0.26 |
| Pb | 1 | 2.735 | 6.181 | 39.211 | 77.774 | 72 | 0.08 | 0.02 |
| Pb | 1 | 2.742 | 6.206 | 39.212 | 77.775 | 72 | 0.08 | 0.02 |
| Pb | 1 | 2.738 | 6.172 | 39.209 | 77.773 | 71 | 0.08 | 0.02 |

### Limits

As a test, six supercells were drawn from the harmonic phonons' own distribution of displacements, with zero-point motion. This is the rms force that the harmonic constants miss in them, as a share of the whole, at the first of 100, 300 and 600 K where it passes 40%. The test's supercell is smaller than the phonons', and has harmonic constants of its own. A large share need not shift an element's mean frequency much.

| T (K) | All atoms of F1 | Si | Ti | Se | Pb |
| --- | --- | --- | --- | --- | --- |
| 300 | 23% | 18% | 23% | 23% | 47% |

The motion is harmonic, so the peaks are symmetric. These values have no error bar of their own. With the force constants interpolated between the supercell's own wave vectors, F1 has imaginary modes down to 0.37i THz, which are left out of any sum that meets them. At q = (1/2, 0, 0) in the conventional cell's reciprocal axes, interpolation gives 0.37i THz, and a supercell that holds that wave vector gives 0.37i THz. So the structure may distort when cold, and values that hang on the lowest modes are unsure. For Pb in F1 47% of the rms force isn't harmonic at 300 K, so that element's motion is rough from there. No separate long-range electric term is added to the phonons, so the splitting of longitudinal from transverse optical modes is missing at Γ and rough near it.

## Optical properties of TiSi3PbSe9 in polymorph F1

Values are for ordering F1-1 (P1) alone. It stands for 100% of this polymorph's weight at 300 K, which includes any orderings that have no DFT of their own.

#### Set-up

The cell has 42 atoms, and these vectors in Å, which fix the axes x, y and z and all fractional coordinates: a₁ = (3.6463, 0.0007, 0.0008); a₂ = (-1.8202, 9.2266, 0.0125); a₃ = (-1.8127, -0.7110, 33.3863). The ground state is that of r²SCAN+rVV10 in VASP, at 600 eV on a 7×3×1 mesh, with 282 valence electrons.

```
       N       E                     dE             d eps       ncg     rms          rms(c)
DAV:   1    -0.699943133302E+03   -0.69994E+03   -0.85853E+00  6440   0.191E+01    0.773E+00
DAV:   2    -0.700674800461E+03   -0.73167E+00   -0.12180E+01  6592   0.288E+01    0.971E+00
DAV:   3    -0.698909472540E+03    0.17653E+01   -0.32026E+00  6192   0.167E+01    0.420E+00
DAV:   4    -0.698793472207E+03    0.11600E+00   -0.47904E-01  6976   0.371E+00    0.292E+00
DAV:   5    -0.698811102505E+03   -0.17630E-01   -0.44585E-01  7248   0.471E+00    0.194E+00
DAV:   6    -0.698758738608E+03    0.52364E-01   -0.18752E-01  6320   0.331E+00    0.341E-01
DAV:   7    -0.698760295934E+03   -0.15573E-02   -0.33949E-02  6416   0.681E-01    0.184E-01
DAV:   8    -0.698760398617E+03   -0.10268E-03   -0.68812E-03  6704   0.437E-01    0.168E-01
DAV:   9    -0.698759942426E+03    0.45619E-03   -0.13550E-03  6760   0.270E-01    0.766E-02
DAV:  10    -0.698759875625E+03    0.66801E-04   -0.35332E-04  6708   0.102E-01    0.257E-02
DAV:  11    -0.698759866308E+03    0.93167E-05   -0.97632E-05  5472   0.455E-02
   1 F= -.69875987E+03 E0= -.69875987E+03  d E =-.136966E-15
```

Its density was then held while many empty bands were found on other meshes. ε₂ is the sum of the squared dipoles of all the vertical transitions at each energy, broadened by Gaussians of 0.1 eV, since tetrahedra need too much memory in so large a cell. This treats electrons and holes as independent, so it has no excitons, no local fields and no transitions that need a phonon. These are the optical run's main settings.

```
ENCUT = 600
NBANDS = 453
ISMEAR = 0
SIGMA = 0.1
METAGGA = R2SCAN
LUSE_VDW = True
BPARAM = 11.95
CPARAM = 0.0093
ICHARG = 11
LOPTICS = True
OMEGAMAX = 120
NEDOS = 12001
CSHIFT = 1e-06
```

#### Convergence

Both meshes are moved off Γ by half a step, along each axis that has more than one point. A point that lies right on a light band's edge gives that edge too much weight. Here the edge isn't at Γ, so the mesh whose least direct gap is nearer the true one may overshoot, and the other fall short.

On the 8×3×1 mesh VASP's real part begins with the static tensor:

```
  frequency dependent      REAL DIELECTRIC FUNCTION (independent particle, no local field effects) density-density
     E(ev)        X           Y           Z
    0.000000    8.017150    8.371561    7.108399
```

On the 10×4×1 mesh VASP's real part begins with the static tensor:

```
  frequency dependent      REAL DIELECTRIC FUNCTION (independent particle, no local field effects) density-density
     E(ev)        X           Y           Z
    0.000000    8.153064    8.370749    7.107911
```

| Mesh | Distinct points | Bands | Complete to (eV) | Least direct gap (eV) | ε₁(0) along x | Along y | Along z | Mean |
| --- | --- | --- | --- | --- | --- | --- | --- | --- |
| 8×3×1 | 12 | 464 | 21.71 | 0.548 | 8.014 | 8.369 | 7.107 | 7.830 |
| 10×4×1 | 20 | 464 | 21.56 | 0.478 | 8.150 | 8.368 | 7.106 | 7.875 |

A run is complete up to its top band's lowest level, measured from the valence top. VASP rounds the number of bands up to suit its processors, so two meshes can have unlike numbers. The finer mesh is the one used from here on. As a check, the static limit was also summed directly from the dipoles at the mesh's points, as ε = 1 + (8π e²/V) Σ w r²/ΔE, where r² is the squared dipole as a mean over x, y and z, with e² = 14.400 eV Å, V = 1123.30 Å³ and w each point's weight with its spins. That gives 7.875, against 7.877 from VASP. Up to 19 eV, where both runs are complete, this sum is 7.773 on the coarser mesh and 7.818 on the finer. The table shows how this sum and the oscillator strengths build up with the transitions' energy.

| Up to (eV) | ε₁(0) so far | Electrons' worth of strength |
| --- | --- | --- |
| 1 | 1.003 | 0.00 |
| 2 | 1.355 | 0.92 |
| 3 | 2.209 | 5.30 |
| 4 | 3.310 | 16.54 |
| 5 | 4.439 | 35.27 |
| 6 | 5.594 | 63.17 |
| 7 | 6.227 | 84.86 |
| 8 | 6.715 | 107.16 |
| 10 | 7.342 | 147.52 |
| 12 | 7.603 | 172.66 |
| 14 | 7.715 | 187.75 |
| 16 | 7.772 | 198.10 |
| 18 | 7.806 | 206.10 |
| 20 | 7.828 | 212.51 |
| 22 | 7.844 | 218.17 |
| 24 | 7.852 | 221.61 |
| 26 | 7.856 | 223.40 |
| 28 | 7.857 | 224.39 |
| 30 | 7.858 | 225.21 |
| all | 7.875 | 243.01 |

A complete set of bands would give about the cell's 282 electrons, so 39 are missing, all in transitions above 21.56 eV. One electron's strength at the energy ΔE adds (4π e² ħ²/mV)/ΔE² = 1.23 eV²/ΔE² to the static permittivity. So the permittivity here is too low, by at most 39 × 1.23/21.56² = 0.10, and by less as far as those transitions lie higher.

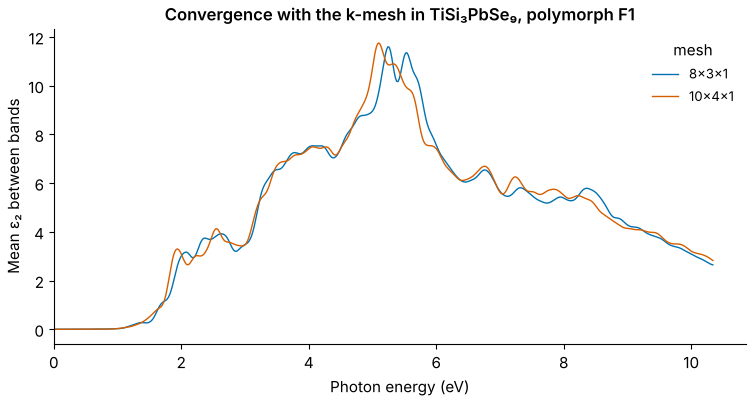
The mean ε₂ of transitions between bands on each k-mesh, as calculated, with no shift and no further smoothing.

#### The gap

The band edges were sought on the finer mesh and in a further run at the held density, at Γ and at the band edges' own points. These are VASP's levels in eV round the gap, where the edges and the least direct gap lie.

```
 k-point     2 :       0.0000    0.0000    0.0000
  band No.  band energies     occupation
    140       2.6568      2.00000
    141       2.9519      2.00000
    142       3.3128      0.00000
    143       3.4445      0.00000
 k-point     3 :       0.0000    0.3333    0.0000
  band No.  band energies     occupation
    140       2.6853      2.00000
    141       2.9480      2.00000
    142       3.2899      0.00000
    143       3.4376      0.00000
```

So r²SCAN+rVV10 has the valence top at Γ and the conduction bottom at (0, 0.333, 0), and its gap is 3.2899 − 2.9519 = 0.338 eV. The least direct gap is 0.342 eV, at (0, 0.333, 0).

A semilocal functional tends to make gaps too narrow, so the levels were calculated again in the hybrid HSE06. A gap needs fewer k-points than a spectrum does. It was run at 500 eV on a 5×2×1 mesh, with the band edges' own points added at no weight where the mesh lacks them. r²SCAN was run first with the same settings and no rVV10, to give the starting orbitals and a gap to compare with.

```
 k-point     1 :       0.0000    0.0000    0.0000
  band No.  band energies     occupation
    140       2.6692      2.00000
    141       2.9625      2.00000
    142       3.3270      0.00000
    143       3.4617      0.00000
 k-point     4 :       0.0000    0.5000    0.0000
  band No.  band energies     occupation
    140       2.7072      2.00000
    141       2.9573      2.00000
    142       3.2981      0.00000
    143       3.4457      0.00000
```

Its gap is 3.2981 − 2.9625 = 0.336 eV, and its least direct gap among these few points 0.341 eV. The hybrid then took these settings and cycles.

```
ENCUT = 500
NBANDS = 176
GGA = PE
LHFCALC = True
HFSCREEN = 0.20787
PRECFOCK = Fast
```

```
       N       E                     dE             d eps       ncg     rms          rms(c)
DAV:   1    -0.250413184890E+03   -0.25041E+03   -0.12936E+01  4176   0.264E+01    0.372E+00
DAV:   2    -0.250212076817E+03    0.20111E+00   -0.61462E-01  4416   0.590E+00    0.263E+00
DAV:   3    -0.250157084677E+03    0.54992E-01   -0.25127E-01  4256   0.338E+00    0.198E+00
DAV:   4    -0.250115395239E+03    0.41689E-01   -0.72061E-02  4080   0.184E+00    0.138E+00
DAV:   5    -0.250108179666E+03    0.72156E-02   -0.35848E-02  4128   0.108E+00    0.101E+00
DAV:   6    -0.250104899945E+03    0.32797E-02   -0.76297E-03  3296   0.641E-01    0.741E-01
DAV:   7    -0.250103497434E+03    0.14025E-02   -0.45001E-03  3168   0.421E-01    0.547E-01
DAV:   8    -0.250102976699E+03    0.52073E-03   -0.11306E-03  1888   0.212E-01    0.404E-01
DAV:   9    -0.250102628148E+03    0.34855E-03   -0.52251E-04  1568   0.202E-01
   1 F= -.25010263E+03 E0= -.25010263E+03  d E =-.240414E-20
```

These are its levels at every point that was run.

```
 k-point     1 :       0.0000    0.0000    0.0000
  band No.  band energies     occupation
    140       2.3913      2.00000
    141       2.6208      2.00000
    142       3.6414      0.00000
    143       3.7438      0.00000
 k-point     2 :       0.2000    0.0000    0.0000
  band No.  band energies     occupation
    140       1.8687      2.00000
    141       2.0619      2.00000
    142       4.0458      0.00000
    143       4.1777      0.00000
 k-point     3 :       0.4000    0.0000    0.0000
  band No.  band energies     occupation
    140       1.3881      2.00000
    141       1.5828      2.00000
    142       4.0850      0.00000
    143       4.2362      0.00000
 k-point     4 :       0.0000    0.5000    0.0000
  band No.  band energies     occupation
    140       2.4259      2.00000
    141       2.6160      2.00000
    142       3.6727      0.00000
    143       3.8210      0.00000
 k-point     5 :       0.2000    0.5000    0.0000
  band No.  band energies     occupation
    140       1.8609      2.00000
    141       2.0638      2.00000
    142       4.0890      0.00000
    143       4.2233      0.00000
 k-point     6 :       0.4000    0.5000    0.0000
  band No.  band energies     occupation
    140       1.4064      2.00000
    141       1.6053      2.00000
    142       4.0634      0.00000
    143       4.2200      0.00000
 k-point     7 :       0.0000    0.3333    0.0000
  band No.  band energies     occupation
    140       2.4174      2.00000
    141       2.6173      2.00000
    142       3.6742      0.00000
    143       3.8068      0.00000
```

The valence top lies at Γ and the conduction bottom at Γ, so the gap is 3.6414 − 2.6208 = 1.021 eV. Among these points the least direct gap is 1.021 eV, at Γ. At the same settings the hybrid thus changes the gap by +0.685 eV. Those settings, with no rVV10, a lower cutoff and fewer points, take the gap from r²SCAN+rVV10's 0.338 to 0.336 eV, which no error bar here covers. Against the gap of the spectrum's own bands, HSE06's lies 1.0206 − 0.3380 = 0.6826 eV higher. Moving all their empty levels up by that puts their least direct gap at 0.342 + 0.683 = 1.02 eV.

For an error bar both were run again on a 4×2×1 mesh. First r²SCAN, then HSE06:

```
 k-point     1 :       0.0000    0.0000    0.0000
  band No.  band energies     occupation
    140       2.6564      2.00000
    141       2.9447      2.00000
    142       3.3567      0.00000
    143       3.4599      0.00000
 k-point     4 :       0.0000    0.5000    0.0000
  band No.  band energies     occupation
    140       2.6938      2.00000
    141       2.9395      2.00000
    142       3.3292      0.00000
    143       3.4338      0.00000
```

```
 k-point     1 :       0.0000    0.0000    0.0000
  band No.  band energies     occupation
    140       2.4359      2.00000
    141       2.6932      2.00000
    142       3.5940      0.00000
    143       3.6924      0.00000
```

Here the gaps are 3.3292 − 2.9447 = 0.385 eV and 3.5940 − 2.6932 = 0.901 eV, so the hybrid's change is +0.516 eV. HSE06's gaps on the two meshes differ by |1.0206 − 0.9008| = 0.1198 eV.

Heavy atoms' orbitals make up part of the band edges, so r²SCAN was also run with spinors and spin–orbit coupling, self-consistently on a 3×2×1 mesh with the band edges' own points added. These are the edges without the coupling, and then with it, where each level holds one electron.

```
 k-point     1 :       0.0000    0.0000    0.0000
  band No.  band energies     occupation
    140       2.6789      2.00000
    141       2.9624      2.00000
    142       3.3451      0.00000
    143       3.4790      0.00000
 k-point     3 :       0.0000    0.5000    0.0000
  band No.  band energies     occupation
    140       2.7160      2.00000
    141       2.9572      2.00000
    142       3.3161      0.00000
    143       3.4605      0.00000
```

```
 k-point     1 :       0.0000    0.0000    0.0000
  band No.  band energies     occupation
    279       2.6832      1.00000
    280       2.6832      1.00000
    281       2.9372      1.00000
    282       2.9372      1.00000
    283       3.3463      0.00000
    284       3.3463      0.00000
    285       3.4775      0.00000
    286       3.4775      0.00000
 k-point     4 :       0.0000    0.5000    0.0000
  band No.  band energies     occupation
    279       2.7060      1.00000
    280       2.7060      1.00000
    281       2.9319      1.00000
    282       2.9319      1.00000
    283       3.3167      0.00000
    284       3.3167      0.00000
    285       3.4526      0.00000
    286       3.4526      0.00000
```

The gap goes from 3.3161 − 2.9624 = 0.354 eV to 3.3167 − 2.9372 = 0.380 eV, a change of +0.026 eV. Added to HSE06's gap, that gives 1.05 eV. The spectrum below leaves the coupling out.

#### Which transitions are allowed

A transition's oscillator strength along an axis is f = ΔE |r|² / (ħ²/2m), with r the dipole between its two states, read from VASP's file WAVEDER. It is added up over degenerate levels, for one spin. ħ²/2m is 3.810 eV Å². Here and below, physical constants are CODATA's. V1 is the highest filled band and C1 the lowest empty one. Here a transition counts as allowed if f reaches 0.05 along some axis, as forbidden if it stays under 0.001, and as weak in between. These are the lowest at the points of the further run, among those from at most the 11 highest filled bands to at most the 7 lowest empty ones, with r²SCAN+rVV10's own energies.

At (0.05, 0.375, 0):

| ΔE (eV) | From | To | r² along x, y, z (Å²) | f along x | f along y | f along z | Kind |
| --- | --- | --- | --- | --- | --- | --- | --- |
| 0.478 | V1 (Se p 99%) | C1 (Ti d 84% and Se p 10%) | 0.0000, 0.0003, 0.0011 | 0.0000 | 0.0000 | 0.0001 | forbidden |
| 0.624 | V1 (Se p 99%) | C2 (Ti d 83% and Se p 10%) | 0.0006, 0.0030, 0.0132 | 0.0001 | 0.0005 | 0.0022 | weak |
| 0.746 | V2 (Se p 93%) | C1 (Ti d 84% and Se p 10%) | 0.0003, 0.0002, 0.0000 | 0.0001 | 0.0000 | 0.0000 | forbidden |
| 0.848 | V1 (Se p 99%) | C3 (Ti d 83% and Se p 10%) | 0.0005, 0.0009, 0.0053 | 0.0001 | 0.0002 | 0.0012 | weak |
| 0.892 | V2 (Se p 93%) | C2 (Ti d 83% and Se p 10%) | 0.0000, 0.0002, 0.0006 | 0.0000 | 0.0001 | 0.0001 | forbidden |
| 0.935 | V3 (Se p 97%) | C1 (Ti d 84% and Se p 10%) | 0.0031, 0.0001, 0.0039 | 0.0008 | 0.0000 | 0.0009 | forbidden |
| 0.965 | V1 (Se p 99%) | C4 (Se p 30%, Si s 25%, Si p 14% and Se s 13%) | 0.0002, 0.0005, 0.0006 | 0.0000 | 0.0001 | 0.0001 | forbidden |
| 0.977 | V4 (Se p 93%) | C1 (Ti d 84% and Se p 10%) | 0.0000, 0.0007, 0.0004 | 0.0000 | 0.0002 | 0.0001 | forbidden |
| 1.063 | V5 (Se p 97%) | C1 (Ti d 84% and Se p 10%) | 0.0000, 0.0001, 0.0005 | 0.0000 | 0.0000 | 0.0001 | forbidden |
| 1.081 | V3 (Se p 97%) | C2 (Ti d 83% and Se p 10%) | 0.0002, 0.0004, 0.0016 | 0.0001 | 0.0001 | 0.0004 | forbidden |
| 1.104 | V6 (Se p 82% and Ti d 11%) | C1 (Ti d 84% and Se p 10%) | 0.0010, 0.0134, 0.0014 | 0.0003 | 0.0039 | 0.0004 | weak |
| 1.116 | V2 (Se p 93%) | C3 (Ti d 83% and Se p 10%) | 0.0010, 0.0228, 0.0156 | 0.0003 | 0.0067 | 0.0046 | weak |

At Γ:

| ΔE (eV) | From | To | r² along x, y, z (Å²) | f along x | f along y | f along z | Kind |
| --- | --- | --- | --- | --- | --- | --- | --- |
| 0.361 | V1 (Se p 99%) | C1 (Ti d 79% and Se p 11%) | 0.0000, 0.0000, 0.0000 | 0.0000 | 0.0000 | 0.0000 | forbidden |
| 0.493 | V1 (Se p 99%) | C2 (Ti d 60% and Se p 14%) | 0.0189, 0.0000, 0.0000 | 0.0024 | 0.0000 | 0.0000 | weak |
| 0.582 | V1 (Se p 99%) | C3 (Ti d 46%, Se p 18% and Si s 13%) | 0.0083, 0.0000, 0.0000 | 0.0013 | 0.0000 | 0.0000 | weak |
| 0.656 | V2 (Se p 92%) | C1 (Ti d 79% and Se p 11%) | 0.0055, 0.0000, 0.0000 | 0.0009 | 0.0000 | 0.0000 | forbidden |
| 0.737 | V1 (Se p 99%) | C4 (Ti d 78% and Se p 11%) | 0.0066, 0.0000, 0.0000 | 0.0013 | 0.0000 | 0.0000 | weak |
| 0.788 | V2 (Se p 92%) | C2 (Ti d 60% and Se p 14%) | 0.0003, 0.0000, 0.0000 | 0.0001 | 0.0000 | 0.0000 | forbidden |
| 0.824 | V3 (Se p 96%) | C1 (Ti d 79% and Se p 11%) | 0.0024, 0.0000, 0.0000 | 0.0005 | 0.0000 | 0.0000 | forbidden |
| 0.860 | V1 (Se p 99%) | C5 (Ti d 48%, Se p 15% and Si s 14%) | 0.0008, 0.0000, 0.0000 | 0.0002 | 0.0000 | 0.0000 | forbidden |
| 0.877 | V2 (Se p 92%) | C3 (Ti d 46%, Se p 18% and Si s 13%) | 0.0003, 0.0000, 0.0000 | 0.0001 | 0.0000 | 0.0000 | forbidden |
| 0.884 | V4 (Se p 93%) | C1 (Ti d 79% and Se p 11%) | 0.0045, 0.0000, 0.0000 | 0.0010 | 0.0000 | 0.0000 | weak |
| 0.889 | V1 (Se p 99%) | C6 (Si s 24%, Se p 21%, Se s 17%, Ti d 16% and Si p 13%) | 0.0005, 0.0000, 0.0000 | 0.0001 | 0.0000 | 0.0000 | forbidden |
| 0.933 | V5 (Se p 97%) | C1 (Ti d 79% and Se p 11%) | 0.0002, 0.0000, 0.0000 | 0.0001 | 0.0000 | 0.0000 | forbidden |

At (0, 0.333, 0):

| ΔE (eV) | From | To | r² along x, y, z (Å²) | f along x | f along y | f along z | Kind |
| --- | --- | --- | --- | --- | --- | --- | --- |
| 0.342 | V1 (Se p 99%) | C1 (Ti d 84%) | 0.0008, 0.0000, 0.0000 | 0.0001 | 0.0000 | 0.0000 | forbidden |
| 0.490 | V1 (Se p 99%) | C2 (Ti d 84%) | 0.0206, 0.0000, 0.0000 | 0.0026 | 0.0000 | 0.0000 | weak |
| 0.605 | V2 (Se p 93%) | C1 (Ti d 84%) | 0.0004, 0.0000, 0.0000 | 0.0001 | 0.0000 | 0.0000 | forbidden |
| 0.658 | V1 (Se p 99%) | C3 (Si s 27%, Se p 27%, Se s 16% and Si p 14%) | 0.0020, 0.0000, 0.0000 | 0.0003 | 0.0000 | 0.0000 | forbidden |
| 0.714 | V1 (Se p 99%) | C4 (Ti d 84%) | 0.0009, 0.0000, 0.0000 | 0.0002 | 0.0000 | 0.0000 | forbidden |
| 0.752 | V2 (Se p 93%) | C2 (Ti d 84%) | 0.0008, 0.0000, 0.0000 | 0.0001 | 0.0000 | 0.0000 | forbidden |
| 0.800 | V3 (Se p 97%) | C1 (Ti d 84%) | 0.0002, 0.0000, 0.0000 | 0.0000 | 0.0000 | 0.0000 | forbidden |
| 0.835 | V4 (Se p 93%) | C1 (Ti d 84%) | 0.0003, 0.0000, 0.0000 | 0.0001 | 0.0000 | 0.0000 | forbidden |
| 0.921 | V2 (Se p 93%) | C3 (Si s 27%, Se p 27%, Se s 16% and Si p 14%) | 0.0000, 0.0000, 0.0000 | 0.0000 | 0.0000 | 0.0000 | forbidden |
| 0.934 | V5 (Se p 98%) | C1 (Ti d 84%) | 0.0002, 0.0000, 0.0000 | 0.0000 | 0.0000 | 0.0000 | forbidden |
| 0.948 | V3 (Se p 97%) | C2 (Ti d 84%) | 0.0005, 0.0000, 0.0000 | 0.0001 | 0.0000 | 0.0000 | forbidden |
| 0.970 | V6 (Se p 93%) | C1 (Ti d 84%) | 0.0119, 0.0000, 0.0000 | 0.0030 | 0.0000 | 0.0000 | weak |

The lowest transition, at (0, 0.333, 0), goes from Se p 99% to Ti d 84%. It is forbidden. None of the transitions listed is allowed.

#### The spectrum

These are rows of VASP's imaginary part, every 0.1 eV and then every 0.5, on the 10×4×1 mesh, from just under the gap, before any shift.

```
  frequency dependent IMAGINARY DIELECTRIC FUNCTION (independent particle, no local field effects) density-density
     E(ev)      X         Y         Z
    0.100000    0.000027    0.000015    0.000015
    0.200000    0.000047    0.000034    0.000086
    0.300000    0.000157    0.000076    0.000235
    0.400000    0.000272    0.000299    0.001029
    0.500000    0.000354    0.000998    0.004781
    0.600000    0.000528    0.002396    0.014563
    0.700000    0.001127    0.001985    0.011603
    0.800000    0.003140    0.002074    0.011042
    0.900000    0.006170    0.004982    0.023958
    1.000000    0.006537    0.020772    0.048426
    1.100000    0.015064    0.086867    0.090980
    1.200000    0.071566    0.128185    0.121108
    1.300000    0.212370    0.221900    0.154340
    1.400000    0.319998    0.420895    0.194993
    1.500000    0.431425    0.767325    0.300998
    1.600000    0.943491    0.930582    0.412899
    1.700000    1.721780    0.749373    0.459436
    1.800000    4.237411    1.017137    0.631670
    1.900000    7.027669    1.676409    0.838110
    2.000000    6.288274    2.065231    1.021840
    2.100000    4.228198    2.653066    1.040731
    2.200000    4.041328    3.508458    1.295160
    2.300000    3.722111    3.741813    1.560364
    2.400000    3.597562    4.223825    2.001726
    2.500000    3.647668    5.592762    2.669626
    2.600000    3.155735    5.723760    3.084709
    2.700000    3.041390    4.574262    3.119696
    2.800000    3.152517    4.406434    3.032841
    2.900000    3.094639    4.535225    2.704862
    3.000000    3.631545    4.331883    2.439918
    3.100000    4.861677    4.894240    2.599856
    3.200000    6.109021    5.862376    3.242088
    3.300000    6.367655    6.214289    4.027115
    3.400000    6.448584    7.092135    4.671530
    3.500000    6.523808    8.074082    5.513930
    3.600000    6.136149    8.580748    5.887512
    3.700000    6.125214    8.562552    6.220208
    3.800000    6.288373    8.407503    6.876658
    3.900000    6.400641    8.070523    7.114928
    4.000000    6.822192    7.864847    7.543212
    4.100000    6.961232    7.628391    7.841959
    4.200000    7.093780    7.576476    7.663099
    4.300000    7.127031    7.787779    7.428865
    4.400000    6.505274    7.709698    7.255202
    4.500000    6.451387    8.089054    7.697556
    4.600000    6.413233    8.707656    8.385229
    4.700000    6.158592    9.940007    9.271473
    4.800000    6.236593   10.638540   10.056393
    4.900000    7.624993   10.585130   10.329376
    5.000000   12.690133    9.737991    9.741387
    5.100000   16.213469    9.372082    9.569899
    5.200000   14.048071    9.788940    9.400439
    5.300000   13.988891    9.574630    9.050258
    5.400000   13.784079    9.641239    8.677758
    5.500000   12.353610    9.907166    7.870214
    5.600000   11.488172   10.724126    7.150393
    5.700000    9.177116   10.892679    6.761166
    5.800000    6.550684   10.201569    6.423832
    5.900000    6.279618   10.244185    6.079393
    6.000000    6.342169   10.181392    5.715235
    6.100000    5.953560    9.097213    5.735823
    6.200000    5.764351    8.187517    5.736460
    6.300000    5.522133    7.609407    5.719313
    6.400000    5.103166    7.428098    5.790165
    6.500000    5.146536    7.630422    5.793832
    6.600000    5.324836    7.965535    5.734953
    6.700000    5.219116    8.459991    6.166264
    6.800000    5.134496    8.360403    6.402584
    6.900000    5.016929    7.565573    5.901867
    7.000000    4.736776    6.745595    5.404230
    7.100000    4.809340    6.856401    5.428443
    7.200000    5.245053    7.514646    5.800228
    7.300000    5.464937    6.984606    5.959973
    7.400000    5.223799    6.120346    5.914483
    7.500000    4.952238    5.917384    6.094076
    7.600000    4.733020    5.686096    6.200990
    7.700000    4.943703    5.511959    6.332381
    7.800000    5.045623    5.738159    6.457855
    7.900000    4.563855    5.887015    6.712443
    8.000000    4.350607    5.371035    6.763972
    8.100000    4.852982    4.884606    6.394763
    8.200000    5.648293    4.517402    6.262928
    8.300000    5.563033    4.471158    6.220816
    8.400000    5.193319    4.718922    5.999971
    8.500000    4.424485    4.741159    6.060073
    8.600000    3.917808    4.523151    5.889691
    8.700000    3.735349    4.322873    5.688999
    8.800000    3.767653    4.096344    5.321226
    8.900000    3.624156    3.987523    5.011101
    9.000000    3.649458    3.964953    4.808846
    9.100000    3.759123    3.822588    4.758341
    9.200000    3.865020    3.722337    4.667568
    9.300000    3.964424    3.552077    4.504162
    9.400000    4.176877    3.379939    4.380794
    9.500000    4.088527    3.185651    4.349123
    9.600000    3.685783    2.984079    4.246639
    9.700000    3.695266    2.850044    3.992368
    9.800000    3.934835    2.699582    3.856010
    9.900000    3.852317    2.583271    3.764574
   10.000000    3.483103    2.543866    3.596836
   10.100000    3.392065    2.535561    3.430962
   10.200000    3.470945    2.440545    3.200285
   10.300000    3.346905    2.289439    3.044434
   10.500000    3.061761    1.959297    2.850085
   11.000000    2.382384    1.545053    2.471035
   11.500000    1.947197    1.501489    2.020465
   12.000000    1.646859    1.331492    1.624978
   12.500000    1.358438    1.231972    1.203793
   13.000000    1.099978    0.986591    1.096284
   13.500000    1.100731    0.924440    1.040435
   14.000000    0.879209    0.797198    0.839524
   14.500000    0.828196    0.799643    0.677580
   15.000000    0.652993    0.666058    0.615740
   15.500000    0.626583    0.594729    0.559597
   16.000000    0.596336    0.555644    0.505885
   16.500000    0.496520    0.487547    0.474194
   17.000000    0.461204    0.473426    0.455444
   17.500000    0.433373    0.390913    0.429957
   18.000000    0.367688    0.341318    0.409482
   18.500000    0.347590    0.317001    0.387076
   19.000000    0.323563    0.295878    0.346904
   19.500000    0.315235    0.284939    0.307869
   20.000000    0.278433    0.266333    0.275679
   20.500000    0.276566    0.244206    0.261848
   21.000000    0.268275    0.272126    0.267453
   21.500000    0.264392    0.262891    0.268752
```

Every transition under 30 eV was moved up by the 0.683 eV that brings the gap to HSE06's, with its dipole kept, and ε₁ was found again. That takes the mean static permittivity from 7.87 to 6.96, with principal values from 6.35 to 7.39.

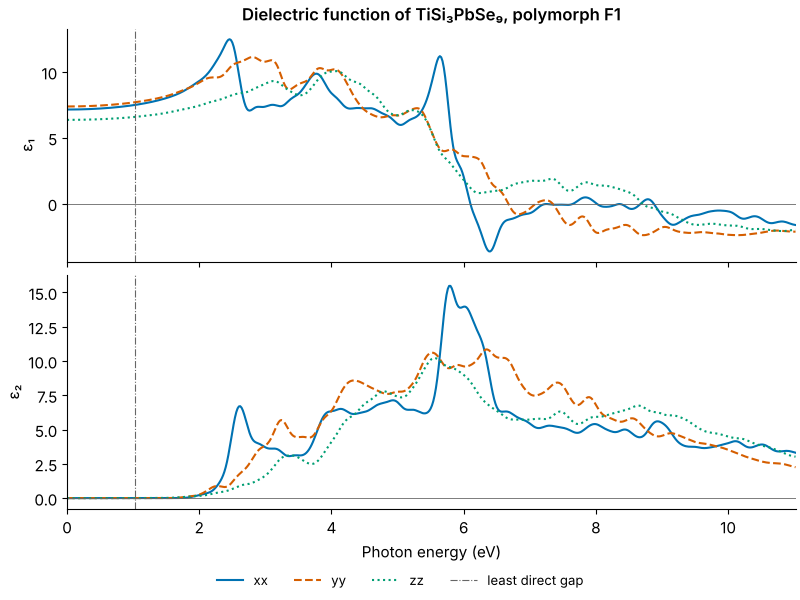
The real (top) and imaginary (bottom) diagonal parts of the dielectric tensor from independent transitions in r²SCAN+rVV10, moved up by 0.68 eV to HSE06's gap, smoothed by 0.05 eV.

The table gives the tensor that results, in the axes above, each value as a mean over 0.02 eV. The complex index is n + ik = √ε, the absorption coefficient is α = 4πk/λ, and the reflectance face on is |(√ε − 1)/(√ε + 1)|². In the table n, k and α are those of the mean of the tensor's diagonal, and R is the mean over its three principal polarisations.

| Energy (eV) | ε₁ xx | ε₁ yy | ε₁ zz | ε₁ xy | ε₁ xz | ε₁ yz | ε₂ xx | ε₂ yy | ε₂ zz | ε₂ xy | ε₂ xz | ε₂ yz | n | k | α (1/µm) | R (%) |
| --- | --- | --- | --- | --- | --- | --- | --- | --- | --- | --- | --- | --- | --- | --- | --- | --- |
| 0.0 | 7.14 | 7.38 | 6.36 | 0.00 | 0.00 | 0.09 | 0.00 | 0.00 | 0.00 | 0.00 | 0.00 | 0.00 | 2.638 | 0.000 | 0.00 | 20.2 |
| 0.1 | 7.15 | 7.38 | 6.36 | 0.00 | 0.00 | 0.09 | 0.00 | 0.00 | 0.00 | 0.00 | 0.00 | 0.00 | 2.639 | 0.000 | 0.00 | 20.3 |
| 0.2 | 7.16 | 7.39 | 6.37 | 0.00 | 0.00 | 0.09 | 0.00 | 0.00 | 0.00 | 0.00 | 0.00 | 0.00 | 2.640 | 0.000 | 0.00 | 20.3 |
| 0.3 | 7.17 | 7.40 | 6.38 | 0.00 | 0.00 | 0.09 | 0.00 | 0.00 | 0.00 | 0.00 | 0.00 | 0.00 | 2.643 | 0.000 | 0.00 | 20.3 |
| 0.4 | 7.19 | 7.42 | 6.39 | 0.00 | 0.00 | 0.09 | 0.00 | 0.00 | 0.00 | 0.00 | 0.00 | 0.00 | 2.646 | 0.000 | 0.00 | 20.4 |
| 0.5 | 7.22 | 7.45 | 6.41 | 0.00 | 0.00 | 0.10 | 0.00 | 0.00 | 0.00 | 0.00 | 0.00 | 0.00 | 2.651 | 0.000 | 0.00 | 20.4 |
| 0.6 | 7.26 | 7.48 | 6.43 | 0.00 | 0.00 | 0.10 | 0.00 | 0.00 | 0.00 | 0.00 | 0.00 | 0.00 | 2.656 | 0.000 | 0.00 | 20.5 |
| 0.7 | 7.30 | 7.52 | 6.46 | 0.00 | 0.00 | 0.10 | 0.00 | 0.00 | 0.00 | 0.00 | 0.00 | 0.00 | 2.663 | 0.000 | 0.00 | 20.6 |
| 0.8 | 7.35 | 7.56 | 6.49 | 0.00 | 0.00 | 0.10 | 0.00 | 0.00 | 0.00 | 0.00 | 0.00 | 0.00 | 2.671 | 0.000 | 0.00 | 20.7 |
| 0.9 | 7.41 | 7.62 | 6.53 | 0.00 | 0.00 | 0.10 | 0.00 | 0.00 | 0.00 | 0.00 | 0.00 | 0.00 | 2.680 | 0.000 | 0.00 | 20.8 |
| 1.0 | 7.47 | 7.68 | 6.57 | 0.00 | 0.00 | 0.10 | 0.00 | 0.00 | 0.00 | 0.00 | 0.00 | 0.00 | 2.691 | 0.000 | 0.00 | 21.0 |
| 1.1 | 7.55 | 7.75 | 6.62 | 0.00 | 0.00 | 0.10 | 0.00 | 0.00 | 0.00 | 0.00 | 0.00 | 0.00 | 2.703 | 0.000 | 0.00 | 21.1 |
| 1.2 | 7.64 | 7.83 | 6.68 | 0.00 | 0.00 | 0.10 | 0.00 | 0.00 | 0.01 | 0.00 | 0.00 | 0.00 | 2.717 | 0.000 | 0.01 | 21.3 |
| 1.3 | 7.75 | 7.92 | 6.74 | 0.00 | 0.00 | 0.11 | 0.00 | 0.00 | 0.01 | 0.00 | 0.00 | -0.01 | 2.733 | 0.001 | 0.01 | 21.5 |
| 1.4 | 7.87 | 8.03 | 6.80 | 0.00 | 0.00 | 0.11 | 0.00 | 0.00 | 0.01 | 0.00 | 0.00 | 0.00 | 2.751 | 0.001 | 0.01 | 21.7 |
| 1.5 | 8.01 | 8.16 | 6.89 | 0.00 | 0.00 | 0.11 | 0.00 | 0.00 | 0.01 | 0.00 | 0.00 | 0.00 | 2.772 | 0.001 | 0.02 | 22.0 |
| 1.6 | 8.18 | 8.31 | 6.99 | 0.00 | 0.00 | 0.11 | 0.01 | 0.01 | 0.03 | 0.00 | 0.00 | -0.01 | 2.798 | 0.002 | 0.04 | 22.4 |
| 1.7 | 8.38 | 8.50 | 7.10 | 0.00 | 0.00 | 0.11 | 0.01 | 0.03 | 0.06 | 0.00 | 0.00 | -0.03 | 2.828 | 0.005 | 0.09 | 22.7 |
| 1.8 | 8.65 | 8.69 | 7.20 | 0.00 | 0.00 | 0.14 | 0.02 | 0.10 | 0.10 | 0.00 | 0.00 | -0.06 | 2.860 | 0.013 | 0.23 | 23.2 |
| 1.9 | 8.98 | 8.90 | 7.31 | 0.00 | 0.00 | 0.20 | 0.10 | 0.14 | 0.13 | 0.00 | 0.00 | -0.03 | 2.898 | 0.021 | 0.40 | 23.6 |
| 2.0 | 9.30 | 9.19 | 7.44 | 0.00 | 0.00 | 0.17 | 0.23 | 0.24 | 0.16 | 0.01 | 0.00 | 0.03 | 2.940 | 0.036 | 0.72 | 24.2 |
| 2.1 | 9.70 | 9.50 | 7.61 | -0.01 | 0.00 | 0.14 | 0.33 | 0.48 | 0.21 | -0.01 | 0.00 | 0.00 | 2.990 | 0.057 | 1.21 | 24.8 |
| 2.2 | 10.34 | 9.60 | 7.77 | 0.00 | 0.00 | 0.12 | 0.49 | 0.83 | 0.32 | -0.01 | 0.00 | -0.05 | 3.041 | 0.090 | 2.01 | 25.4 |
| 2.3 | 11.14 | 9.55 | 7.87 | 0.00 | 0.00 | 0.19 | 1.08 | 0.91 | 0.42 | -0.01 | 0.00 | -0.14 | 3.088 | 0.130 | 3.02 | 26.0 |
| 2.4 | 12.20 | 9.91 | 8.06 | 0.00 | 0.01 | 0.29 | 1.98 | 0.74 | 0.48 | -0.01 | 0.00 | -0.15 | 3.176 | 0.168 | 4.09 | 27.0 |
| 2.5 | 12.71 | 10.58 | 8.25 | 0.01 | 0.00 | 0.38 | 4.92 | 1.15 | 0.67 | -0.02 | 0.01 | -0.08 | 3.261 | 0.345 | 8.73 | 28.5 |
| 2.6 | 9.76 | 10.72 | 8.39 | 0.02 | 0.00 | 0.36 | 7.16 | 1.75 | 0.89 | 0.00 | 0.00 | -0.13 | 3.145 | 0.519 | 13.68 | 28.5 |
| 2.7 | 7.04 | 10.93 | 8.40 | 0.02 | 0.00 | 0.66 | 5.81 | 2.12 | 1.01 | 0.01 | 0.01 | -0.22 | 3.006 | 0.496 | 13.57 | 27.1 |
| 2.8 | 7.15 | 11.21 | 8.66 | -0.01 | -0.02 | 1.00 | 4.10 | 2.81 | 1.08 | 0.02 | 0.01 | 0.07 | 3.033 | 0.439 | 12.46 | 26.5 |
| 2.9 | 7.39 | 10.92 | 8.87 | 0.00 | -0.01 | 1.01 | 4.04 | 3.61 | 1.34 | -0.02 | -0.03 | 0.55 | 3.050 | 0.491 | 14.44 | 26.8 |
| 3.0 | 7.33 | 10.72 | 9.12 | 0.01 | 0.03 | 0.87 | 3.65 | 3.78 | 1.62 | 0.02 | 0.01 | 0.86 | 3.050 | 0.495 | 15.04 | 26.7 |
| 3.1 | 7.56 | 10.99 | 9.33 | -0.01 | -0.01 | 0.67 | 3.60 | 4.39 | 2.10 | -0.01 | 0.01 | 1.21 | 3.096 | 0.543 | 17.06 | 27.4 |
| 3.2 | 7.38 | 10.39 | 9.25 | 0.02 | 0.01 | 0.21 | 3.60 | 5.75 | 2.78 | -0.02 | -0.01 | 1.56 | 3.072 | 0.658 | 21.35 | 27.8 |
| 3.3 | 7.49 | 8.71 | 8.76 | 0.04 | 0.01 | -0.47 | 3.06 | 5.54 | 3.09 | 0.01 | 0.02 | 1.43 | 2.959 | 0.658 | 22.02 | 26.8 |
| 3.4 | 8.06 | 8.69 | 8.47 | 0.00 | -0.02 | -0.73 | 3.10 | 4.52 | 3.14 | 0.06 | 0.02 | 1.11 | 2.962 | 0.605 | 20.86 | 26.5 |
| 3.5 | 8.27 | 9.11 | 8.19 | -0.04 | -0.02 | -1.06 | 3.11 | 4.42 | 2.98 | 0.01 | -0.02 | 0.87 | 2.978 | 0.588 | 20.87 | 26.5 |
| 3.6 | 8.94 | 9.21 | 8.29 | -0.03 | 0.01 | -1.18 | 3.15 | 4.49 | 2.64 | -0.02 | -0.02 | 0.35 | 3.022 | 0.567 | 20.70 | 26.7 |
| 3.7 | 9.72 | 9.70 | 8.77 | 0.01 | 0.01 | -1.10 | 3.80 | 4.33 | 2.43 | -0.05 | -0.01 | 0.08 | 3.117 | 0.565 | 21.18 | 27.7 |
| 3.8 | 9.96 | 10.41 | 9.48 | 0.06 | 0.02 | -1.19 | 5.14 | 5.13 | 2.69 | -0.01 | 0.00 | -0.36 | 3.225 | 0.669 | 25.78 | 29.4 |
| 3.9 | 9.16 | 10.13 | 9.95 | 0.04 | -0.01 | -0.71 | 6.24 | 5.97 | 3.39 | 0.06 | 0.02 | -1.00 | 3.224 | 0.806 | 31.88 | 30.4 |
| 4.0 | 8.30 | 10.15 | 10.03 | -0.04 | -0.02 | 0.12 | 6.31 | 6.26 | 4.11 | 0.08 | -0.02 | -0.95 | 3.201 | 0.868 | 35.20 | 30.6 |
| 4.1 | 7.98 | 10.22 | 10.11 | -0.11 | 0.03 | 0.45 | 6.51 | 7.29 | 4.82 | -0.02 | -0.02 | -0.51 | 3.219 | 0.964 | 40.05 | 31.4 |
| 4.2 | 7.30 | 9.48 | 9.74 | 0.01 | 0.00 | 0.67 | 6.46 | 8.20 | 5.64 | -0.08 | 0.01 | -0.17 | 3.160 | 1.071 | 45.59 | 31.6 |
| 4.3 | 7.19 | 8.48 | 9.30 | 0.04 | 0.01 | 0.63 | 6.10 | 8.62 | 5.94 | -0.02 | -0.03 | 0.36 | 3.092 | 1.114 | 48.54 | 31.2 |
| 4.4 | 7.29 | 7.67 | 9.23 | 0.05 | 0.05 | 0.28 | 6.18 | 8.55 | 6.33 | 0.04 | 0.03 | 0.77 | 3.062 | 1.146 | 51.12 | 31.3 |
| 4.5 | 7.21 | 7.07 | 8.82 | -0.03 | -0.03 | -0.31 | 6.27 | 8.30 | 6.91 | 0.04 | 0.06 | 0.73 | 3.018 | 1.187 | 54.13 | 31.3 |
| 4.6 | 7.28 | 6.79 | 8.41 | -0.01 | -0.07 | -0.47 | 6.48 | 8.05 | 7.16 | 0.00 | -0.02 | 0.33 | 2.992 | 1.209 | 56.36 | 31.3 |
| 4.7 | 7.06 | 6.56 | 8.06 | -0.02 | 0.02 | -0.33 | 6.86 | 7.83 | 7.64 | 0.03 | -0.09 | 0.20 | 2.967 | 1.255 | 59.76 | 31.5 |
| 4.8 | 6.77 | 6.55 | 7.27 | -0.04 | 0.08 | -0.31 | 6.93 | 7.60 | 7.85 | -0.02 | 0.01 | 0.26 | 2.916 | 1.280 | 62.25 | 31.3 |
| 4.9 | 6.56 | 6.74 | 6.80 | 0.01 | -0.01 | -0.40 | 7.15 | 7.61 | 7.59 | -0.01 | 0.06 | 0.33 | 2.891 | 1.288 | 63.98 | 31.2 |
| 5.0 | 5.97 | 6.66 | 6.67 | -0.03 | -0.03 | -0.72 | 7.07 | 7.81 | 7.40 | 0.01 | -0.02 | 0.27 | 2.851 | 1.302 | 66.00 | 31.0 |
| 5.1 | 6.03 | 6.82 | 6.88 | -0.03 | 0.03 | -0.88 | 6.43 | 7.73 | 7.30 | -0.03 | -0.01 | -0.14 | 2.854 | 1.253 | 64.76 | 30.5 |
| 5.2 | 6.44 | 7.13 | 7.14 | 0.03 | 0.00 | -0.60 | 6.48 | 8.17 | 7.83 | -0.05 | 0.01 | -0.61 | 2.923 | 1.282 | 67.56 | 31.3 |
| 5.3 | 6.58 | 7.33 | 7.05 | 0.05 | -0.01 | -0.08 | 6.37 | 8.86 | 8.50 | 0.03 | 0.00 | -0.47 | 2.961 | 1.335 | 71.73 | 32.1 |
| 5.4 | 7.30 | 6.88 | 6.65 | -0.04 | 0.00 | -0.17 | 6.13 | 10.12 | 9.41 | 0.04 | -0.02 | -0.18 | 2.996 | 1.427 | 78.11 | 33.4 |
| 5.5 | 8.76 | 5.62 | 5.66 | -0.02 | 0.02 | -0.28 | 6.33 | 10.67 | 10.16 | -0.04 | 0.00 | -0.36 | 2.995 | 1.512 | 84.29 | 34.9 |
| 5.6 | 11.14 | 4.39 | 4.26 | 0.03 | 0.01 | -0.05 | 8.20 | 10.49 | 10.24 | -0.02 | 0.01 | -0.38 | 3.023 | 1.595 | 90.53 | 36.7 |
| 5.7 | 11.10 | 3.87 | 3.53 | 0.02 | 0.02 | -0.10 | 13.74 | 9.62 | 9.67 | 0.01 | 0.02 | -0.31 | 3.065 | 1.796 | 103.78 | 38.3 |
| 5.8 | 5.37 | 4.19 | 3.07 | -0.01 | -0.04 | 0.05 | 16.14 | 9.40 | 9.56 | 0.01 | 0.02 | -0.46 | 2.885 | 2.028 | 119.21 | 39.3 |
| 5.9 | 3.04 | 3.90 | 2.38 | 0.01 | 0.02 | 0.36 | 13.69 | 9.81 | 9.35 | 0.00 | -0.05 | -0.31 | 2.692 | 2.034 | 121.62 | 39.1 |
| 6.0 | 2.27 | 3.55 | 1.80 | 0.00 | 0.05 | 0.34 | 14.14 | 9.54 | 8.99 | 0.01 | 0.03 | 0.15 | 2.620 | 2.079 | 126.41 | 39.5 |
| 6.1 | -0.18 | 3.59 | 1.17 | -0.02 | 0.01 | -0.06 | 13.51 | 9.68 | 8.56 | 0.02 | 0.04 | 0.30 | 2.472 | 2.141 | 132.37 | 40.3 |
| 6.2 | -1.34 | 3.51 | 0.76 | -0.01 | -0.02 | -0.39 | 12.21 | 10.00 | 7.73 | -0.03 | 0.05 | 0.14 | 2.346 | 2.127 | 133.68 | 40.4 |
| 6.3 | -2.83 | 2.98 | 0.84 | 0.02 | -0.04 | -0.49 | 11.26 | 10.85 | 7.08 | 0.02 | 0.00 | -0.27 | 2.244 | 2.169 | 138.48 | 41.2 |
| 6.4 | -3.99 | 1.57 | 0.91 | -0.04 | 0.00 | -0.21 | 8.59 | 10.77 | 6.69 | 0.03 | -0.02 | -0.56 | 2.024 | 2.145 | 139.13 | 41.9 |
| 6.5 | -2.56 | 1.20 | 0.99 | -0.02 | 0.02 | 0.07 | 6.35 | 10.20 | 6.37 | -0.06 | 0.01 | -0.55 | 1.939 | 1.970 | 129.80 | 39.2 |
| 6.6 | -1.32 | 0.75 | 1.01 | 0.05 | 0.01 | 0.30 | 6.31 | 10.27 | 6.01 | 0.01 | 0.03 | -0.44 | 1.960 | 1.922 | 128.55 | 37.2 |
| 6.7 | -1.21 | -0.30 | 1.33 | -0.05 | -0.03 | 0.36 | 6.29 | 10.04 | 5.71 | 0.02 | 0.02 | -0.18 | 1.909 | 1.925 | 130.70 | 37.0 |
| 6.8 | -1.03 | -0.90 | 1.55 | 0.00 | -0.01 | 0.25 | 5.90 | 8.90 | 5.74 | -0.07 | -0.01 | -0.09 | 1.833 | 1.867 | 128.70 | 36.3 |
| 6.9 | -0.80 | -0.73 | 1.61 | 0.07 | -0.02 | 0.21 | 5.73 | 8.09 | 5.71 | 0.01 | -0.01 | -0.08 | 1.808 | 1.800 | 125.90 | 35.1 |
| 7.0 | -0.78 | -0.41 | 1.74 | -0.01 | 0.02 | 0.22 | 5.46 | 7.53 | 5.73 | 0.05 | -0.02 | -0.07 | 1.792 | 1.741 | 123.50 | 34.2 |
| 7.1 | -0.43 | 0.07 | 1.74 | -0.04 | 0.02 | 0.21 | 5.07 | 7.46 | 5.80 | 0.00 | 0.04 | -0.01 | 1.815 | 1.683 | 121.12 | 32.9 |
| 7.2 | -0.02 | 0.24 | 1.70 | -0.01 | -0.04 | 0.17 | 5.16 | 7.65 | 5.77 | -0.06 | 0.03 | -0.05 | 1.853 | 1.671 | 121.97 | 32.3 |
| 7.3 | -0.06 | 0.27 | 1.89 | 0.05 | -0.03 | 0.26 | 5.32 | 8.06 | 5.78 | 0.02 | -0.04 | 0.01 | 1.888 | 1.692 | 125.22 | 32.7 |
| 7.4 | -0.09 | -0.35 | 1.85 | -0.05 | 0.03 | 0.20 | 5.20 | 8.50 | 6.26 | 0.02 | -0.02 | 0.13 | 1.889 | 1.761 | 132.06 | 34.0 |
| 7.5 | -0.07 | -1.27 | 1.20 | 0.01 | 0.01 | 0.05 | 5.14 | 8.28 | 6.34 | -0.07 | 0.00 | 0.13 | 1.808 | 1.822 | 138.49 | 35.2 |
| 7.6 | -0.13 | -1.74 | 0.90 | 0.08 | 0.03 | 0.05 | 4.98 | 7.38 | 5.81 | 0.02 | 0.00 | -0.03 | 1.695 | 1.788 | 137.72 | 34.9 |
| 7.7 | 0.09 | -1.32 | 1.17 | -0.02 | 0.01 | 0.15 | 4.71 | 6.68 | 5.35 | 0.06 | 0.02 | -0.02 | 1.667 | 1.674 | 130.61 | 32.7 |
| 7.8 | 0.50 | -0.82 | 1.62 | -0.03 | 0.01 | 0.23 | 4.88 | 6.99 | 5.49 | -0.01 | 0.02 | 0.03 | 1.766 | 1.638 | 129.53 | 31.6 |
| 7.9 | 0.44 | -1.50 | 1.60 | 0.01 | -0.01 | 0.22 | 5.30 | 7.54 | 5.87 | -0.01 | 0.03 | 0.24 | 1.791 | 1.740 | 139.33 | 33.7 |
| 8.0 | 0.02 | -2.32 | 1.38 | 0.01 | -0.01 | -0.05 | 5.46 | 6.80 | 5.94 | 0.02 | 0.02 | 0.29 | 1.698 | 1.786 | 144.85 | 35.5 |
| 8.1 | -0.27 | -2.12 | 1.38 | -0.04 | -0.01 | -0.18 | 5.14 | 6.04 | 5.93 | 0.03 | 0.02 | 0.05 | 1.640 | 1.739 | 142.76 | 35.1 |
| 8.2 | -0.24 | -1.91 | 1.32 | -0.04 | -0.04 | -0.01 | 4.93 | 5.89 | 6.12 | -0.04 | 0.02 | -0.11 | 1.639 | 1.722 | 143.09 | 34.7 |
| 8.3 | -0.09 | -1.88 | 1.19 | 0.03 | -0.03 | 0.13 | 4.75 | 5.64 | 6.22 | -0.03 | 0.00 | -0.02 | 1.626 | 1.703 | 143.26 | 34.4 |
| 8.4 | -0.01 | -1.64 | 1.02 | 0.03 | -0.03 | 0.10 | 5.02 | 5.53 | 6.36 | 0.01 | -0.03 | 0.07 | 1.649 | 1.710 | 145.62 | 34.4 |
| 8.5 | -0.43 | -1.61 | 0.88 | 0.00 | 0.02 | 0.01 | 4.94 | 5.80 | 6.48 | 0.02 | -0.02 | 0.09 | 1.638 | 1.753 | 150.98 | 35.3 |
| 8.6 | -0.37 | -2.16 | 0.57 | -0.01 | 0.02 | 0.01 | 4.49 | 5.82 | 6.75 | 0.00 | 0.01 | -0.07 | 1.592 | 1.785 | 155.62 | 36.2 |
| 8.7 | 0.10 | -2.43 | -0.03 | 0.00 | -0.02 | 0.20 | 4.39 | 5.27 | 6.73 | -0.01 | 0.02 | -0.04 | 1.538 | 1.776 | 156.60 | 36.3 |
| 8.8 | 0.46 | -2.35 | -0.30 | 0.01 | -0.01 | 0.20 | 5.01 | 4.80 | 6.35 | 0.01 | -0.01 | 0.11 | 1.534 | 1.756 | 156.60 | 36.4 |
| 8.9 | -0.18 | -2.09 | -0.36 | -0.01 | 0.00 | 0.21 | 5.68 | 4.50 | 6.27 | 0.01 | 0.00 | 0.14 | 1.529 | 1.793 | 161.71 | 37.4 |
| 9.0 | -0.95 | -1.76 | -0.64 | -0.01 | 0.00 | 0.17 | 5.51 | 4.51 | 6.17 | 0.00 | -0.01 | 0.30 | 1.483 | 1.820 | 166.05 | 38.0 |
| 9.1 | -1.52 | -1.79 | -0.68 | -0.02 | 0.02 | 0.01 | 5.10 | 4.76 | 6.00 | -0.01 | 0.02 | 0.36 | 1.436 | 1.842 | 169.89 | 38.8 |
| 9.2 | -1.65 | -2.08 | -0.95 | 0.00 | -0.03 | -0.16 | 4.28 | 4.69 | 6.05 | -0.02 | 0.03 | 0.31 | 1.357 | 1.844 | 171.97 | 39.9 |
| 9.3 | -1.30 | -2.18 | -1.22 | 0.02 | -0.03 | -0.21 | 3.87 | 4.47 | 5.85 | -0.01 | -0.02 | 0.19 | 1.307 | 1.810 | 170.58 | 39.5 |
| 9.4 | -1.01 | -2.24 | -1.49 | 0.02 | 0.00 | -0.26 | 3.73 | 4.29 | 5.63 | 0.01 | -0.02 | 0.11 | 1.272 | 1.788 | 170.35 | 39.2 |
| 9.5 | -0.88 | -2.21 | -1.62 | -0.01 | 0.03 | -0.22 | 3.77 | 4.08 | 5.26 | 0.02 | 0.00 | -0.05 | 1.239 | 1.763 | 169.76 | 39.0 |
| 9.6 | -0.80 | -2.15 | -1.62 | -0.03 | 0.01 | -0.09 | 3.63 | 3.99 | 4.97 | 0.00 | 0.04 | -0.09 | 1.213 | 1.731 | 168.42 | 38.5 |
| 9.7 | -0.61 | -2.21 | -1.53 | 0.01 | -0.03 | -0.02 | 3.67 | 3.94 | 4.79 | -0.04 | 0.02 | -0.04 | 1.211 | 1.708 | 167.90 | 37.9 |
| 9.8 | -0.54 | -2.26 | -1.53 | 0.03 | -0.03 | -0.01 | 3.75 | 3.79 | 4.74 | 0.01 | -0.01 | 0.00 | 1.203 | 1.700 | 168.88 | 38.0 |
| 9.9 | -0.53 | -2.30 | -1.62 | 0.00 | -0.03 | -0.02 | 3.89 | 3.70 | 4.64 | 0.03 | -0.03 | 0.04 | 1.194 | 1.706 | 171.16 | 38.4 |
| 10.0 | -0.57 | -2.38 | -1.67 | -0.01 | 0.02 | -0.08 | 3.99 | 3.52 | 4.48 | -0.01 | -0.03 | 0.04 | 1.172 | 1.706 | 172.93 | 39.0 |
| 10.1 | -0.77 | -2.39 | -1.66 | 0.00 | 0.01 | -0.09 | 4.21 | 3.34 | 4.37 | 0.00 | 0.02 | -0.03 | 1.157 | 1.717 | 175.79 | 39.9 |
| 10.2 | -1.19 | -2.40 | -1.74 | -0.01 | -0.01 | -0.05 | 4.01 | 3.15 | 4.36 | 0.00 | 0.01 | -0.07 | 1.107 | 1.733 | 179.14 | 41.2 |
| 10.3 | -1.10 | -2.34 | -1.92 | 0.00 | -0.02 | 0.05 | 3.65 | 2.96 | 4.19 | -0.02 | 0.00 | -0.10 | 1.057 | 1.704 | 177.93 | 41.3 |
| 10.4 | -0.91 | -2.29 | -1.94 | 0.02 | -0.01 | 0.13 | 3.74 | 2.82 | 3.95 | -0.01 | -0.01 | 0.03 | 1.046 | 1.676 | 176.66 | 40.9 |
| 10.5 | -1.11 | -2.22 | -1.92 | 0.02 | -0.01 | 0.04 | 3.96 | 2.67 | 3.84 | 0.02 | -0.02 | 0.14 | 1.039 | 1.681 | 178.92 | 41.5 |
| 10.6 | -1.48 | -2.11 | -1.99 | -0.01 | 0.01 | -0.07 | 3.79 | 2.58 | 3.74 | 0.03 | -0.02 | 0.10 | 0.997 | 1.690 | 181.53 | 42.5 |
| 10.7 | -1.48 | -2.04 | -2.05 | -0.01 | 0.01 | -0.05 | 3.43 | 2.54 | 3.57 | 0.00 | -0.02 | 0.02 | 0.956 | 1.665 | 180.56 | 42.5 |
| 10.8 | -1.33 | -2.06 | -2.10 | -0.01 | 0.03 | -0.03 | 3.40 | 2.52 | 3.39 | 0.01 | 0.00 | 0.01 | 0.942 | 1.648 | 180.34 | 42.4 |
| 10.9 | -1.44 | -2.11 | -2.07 | -0.02 | 0.00 | 0.01 | 3.48 | 2.42 | 3.16 | -0.01 | 0.02 | 0.00 | 0.916 | 1.647 | 181.96 | 43.3 |
| 11.0 | -1.64 | -2.14 | -1.98 | 0.00 | -0.02 | 0.02 | 3.32 | 2.26 | 3.02 | -0.02 | 0.00 | 0.04 | 0.874 | 1.638 | 182.67 | 44.3 |
| 11.5 | -1.72 | -1.73 | -1.82 | 0.01 | 0.00 | -0.11 | 2.73 | 1.68 | 2.69 | 0.02 | 0.01 | 0.00 | 0.771 | 1.534 | 178.81 | 44.6 |
| 12.0 | -1.58 | -1.30 | -1.76 | 0.00 | 0.00 | -0.09 | 2.09 | 1.49 | 2.11 | 0.00 | 0.00 | -0.01 | 0.671 | 1.414 | 171.99 | 44.1 |
| 12.5 | -1.40 | -1.20 | -1.62 | 0.00 | 0.00 | -0.03 | 1.73 | 1.35 | 1.68 | -0.01 | -0.01 | 0.03 | 0.597 | 1.329 | 168.32 | 44.7 |
| 13.0 | -1.32 | -1.03 | -1.49 | -0.01 | 0.01 | -0.05 | 1.55 | 1.23 | 1.32 | 0.00 | -0.01 | -0.03 | 0.545 | 1.255 | 165.40 | 45.0 |
| 13.5 | -1.14 | -1.02 | -1.15 | -0.01 | 0.01 | -0.03 | 1.20 | 1.12 | 1.18 | 0.00 | -0.01 | -0.03 | 0.501 | 1.163 | 159.19 | 44.4 |
| 14.0 | -0.87 | -0.79 | -0.94 | 0.00 | 0.00 | -0.09 | 0.99 | 0.95 | 1.04 | -0.01 | 0.00 | 0.00 | 0.475 | 1.047 | 148.53 | 41.9 |
| 14.5 | -0.79 | -0.67 | -0.87 | -0.01 | 0.00 | -0.01 | 0.89 | 0.81 | 0.91 | 0.00 | 0.00 | -0.08 | 0.442 | 0.985 | 144.76 | 42.0 |
| 15.0 | -0.64 | -0.54 | -0.76 | 0.00 | 0.00 | 0.01 | 0.78 | 0.81 | 0.74 | 0.00 | 0.00 | -0.06 | 0.427 | 0.911 | 138.56 | 40.5 |
| 15.5 | -0.54 | -0.53 | -0.60 | 0.00 | -0.01 | 0.02 | 0.66 | 0.70 | 0.65 | 0.00 | 0.00 | -0.02 | 0.398 | 0.845 | 132.73 | 40.3 |
| 16.0 | -0.41 | -0.42 | -0.45 | 0.00 | 0.00 | 0.01 | 0.65 | 0.60 | 0.56 | 0.00 | 0.00 | -0.02 | 0.396 | 0.762 | 123.64 | 37.5 |
| 16.5 | -0.32 | -0.33 | -0.35 | 0.00 | 0.00 | 0.02 | 0.63 | 0.59 | 0.55 | 0.00 | 0.00 | -0.02 | 0.415 | 0.712 | 119.04 | 33.9 |
| 17.0 | -0.30 | -0.27 | -0.25 | 0.00 | 0.00 | 0.01 | 0.54 | 0.51 | 0.50 | 0.00 | -0.01 | 0.00 | 0.393 | 0.657 | 113.17 | 33.7 |
| 17.5 | -0.21 | -0.19 | -0.18 | 0.00 | 0.00 | 0.02 | 0.47 | 0.46 | 0.47 | 0.00 | 0.00 | 0.00 | 0.395 | 0.590 | 104.61 | 31.1 |
| 18.0 | -0.14 | -0.16 | -0.13 | 0.00 | 0.00 | 0.01 | 0.44 | 0.40 | 0.44 | 0.00 | 0.00 | 0.01 | 0.393 | 0.543 | 99.08 | 29.8 |
| 18.5 | -0.10 | -0.09 | -0.06 | 0.00 | 0.00 | 0.01 | 0.39 | 0.36 | 0.42 | 0.00 | 0.00 | 0.00 | 0.397 | 0.492 | 92.19 | 27.7 |
| 19.0 | 0.00 | -0.01 | -0.02 | 0.00 | 0.00 | 0.00 | 0.33 | 0.32 | 0.38 | 0.00 | 0.00 | 0.01 | 0.409 | 0.418 | 80.54 | 24.3 |
| 19.5 | 0.04 | 0.05 | 0.01 | 0.00 | 0.00 | 0.01 | 0.32 | 0.30 | 0.34 | 0.00 | 0.00 | 0.00 | 0.422 | 0.380 | 75.09 | 22.1 |
| 20.0 | 0.06 | 0.10 | 0.06 | 0.00 | 0.00 | 0.00 | 0.36 | 0.30 | 0.32 | 0.00 | 0.00 | 0.03 | 0.452 | 0.360 | 73.04 | 19.3 |
| 20.5 | 0.09 | 0.13 | 0.09 | 0.00 | 0.00 | 0.00 | 0.32 | 0.29 | 0.29 | 0.00 | 0.00 | 0.02 | 0.460 | 0.326 | 67.80 | 17.8 |
| 21.0 | 0.14 | 0.17 | 0.14 | 0.00 | 0.00 | -0.01 | 0.30 | 0.26 | 0.28 | 0.00 | 0.00 | 0.01 | 0.487 | 0.290 | 61.78 | 15.1 |
| 21.5 | 0.18 | 0.23 | 0.19 | 0.00 | 0.00 | 0.01 | 0.25 | 0.30 | 0.28 | 0.00 | 0.00 | 0.01 | 0.518 | 0.264 | 57.61 | 12.8 |
| 22.0 | 0.20 | 0.21 | 0.20 | 0.00 | 0.00 | -0.01 | 0.28 | 0.27 | 0.27 | 0.00 | 0.00 | 0.01 | 0.521 | 0.261 | 58.10 | 12.5 |

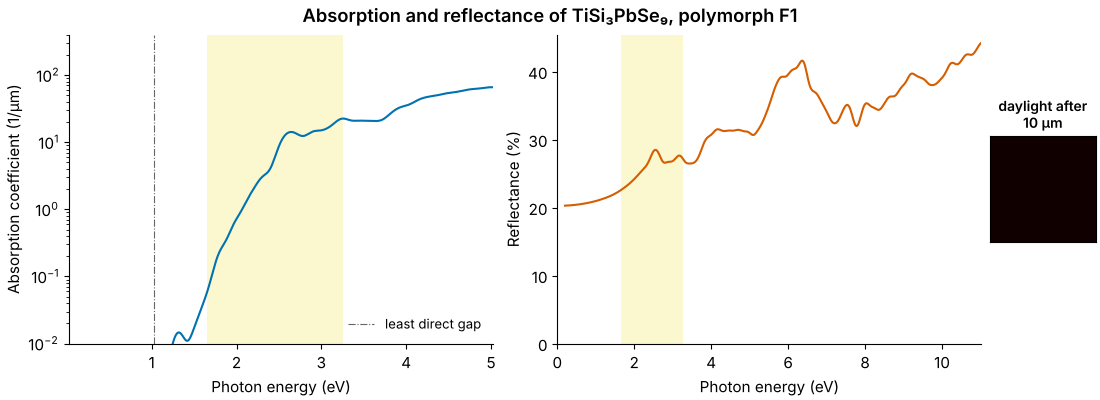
The absorption coefficient of the mean permittivity (left), and the reflectance face on as a mean over polarisations, smoothed by 0.05 eV (middle), moved up by 0.68 eV to HSE06's gap. Yellow marks the visible range. The square is the colour of daylight after 10 µm of the crystal, with no loss to reflection.

Daylight that has passed 10 µm of the crystal has the CIELAB coordinates L* 1, a* 6, b* 1, which is black. With no shift it has L* 0, a* 0, b* 0, which is black. Daylight and the eye are the CIE's standards, D65 and the observer of 1931.

These are the most prominent peaks of the mean ε₂ between bands below 11 eV, after smoothing by 0.1 eV. The shares are those of the transitions within 0.25 eV of each, by the shells on which they start and end.

| Energy (eV) | ε₂ | Largest shares |
| --- | --- | --- |
| 5.82 | 11.20 | Se p → Se p 25%, Se p → Ti d 18% and Se p → Si p 10% |

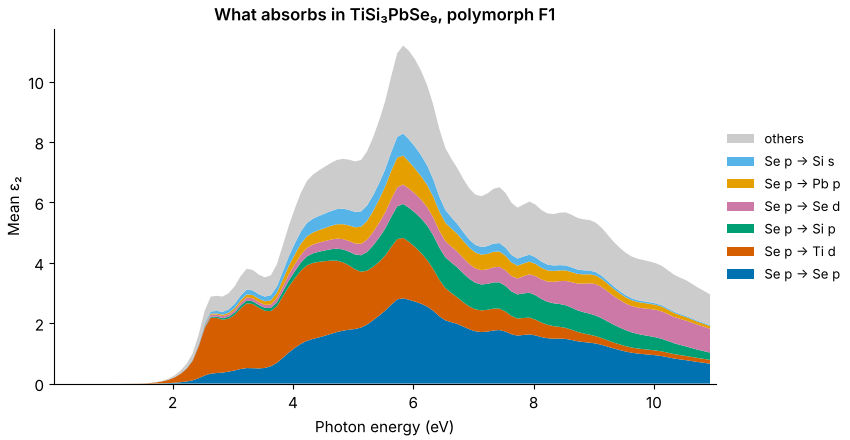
The mean ε₂, moved up by 0.68 eV to HSE06's gap, smoothed by 0.1 eV and split by the shells on which its transitions start and end. The shares are those at the coarser mesh's points, by the states' weights in the atoms' spheres.

#### Energy loss and films

A fast electron loses energy in proportion to −Im(1/ε), which peaks at a plasmon, where ε₁ passes through zero. A peak at which ε₁ stays far from zero comes from transitions between bands, and the main plasmon can lie above the range shown. Local fields, which are left out, move such peaks, and transitions above 30 eV count here only by their static part.

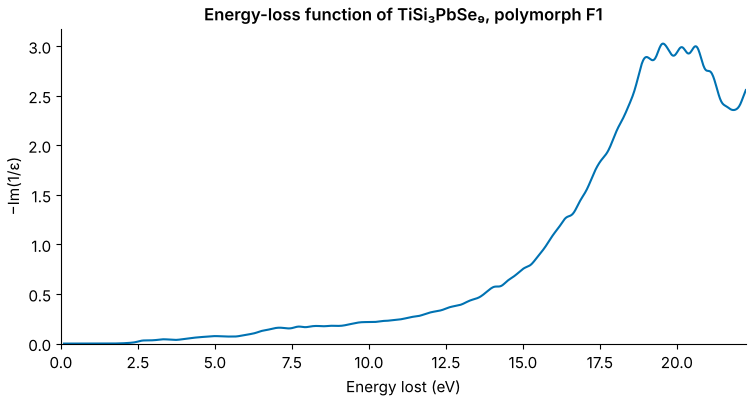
The loss function of the mean permittivity, as fast electrons would see it at small angles, moved up by 0.68 eV to HSE06's gap, smoothed by 0.1 eV.

| Peak (eV) | −Im(1/ε) | ε₁ there | ε₂ there |
| --- | --- | --- | --- |
| 19.56 | 3.03 | 0.05 | 0.32 |

A free-standing film of thickness d passes the share |(1 − r²) e^(iδ) / (1 − r² e^(2iδ))|² of the light, with r = (√ε − 1)/(√ε + 1) and δ = 2π √ε d/λ. The table gives it in %, for the mean permittivity.

| Wavelength (nm) | 50 nm | 200 nm | 1000 nm |
| --- | --- | --- | --- |
| 193 | 0.1 | 0.0 | 0.0 |
| 248 | 2.1 | 0.0 | 0.0 |
| 355 | 22.8 | 0.9 | 0.0 |
| 405 | 26.0 | 2.3 | 0.0 |
| 486 | 25.5 | 4.9 | 0.0 |
| 589 | 34.8 | 66.7 | 17.5 |
| 656 | 38.4 | 53.9 | 45.5 |
| 1064 | 58.5 | 99.4 | 88.4 |
| 1550 | 74.1 | 52.5 | 43.8 |
| 2500 | 87.9 | 45.1 | 85.0 |

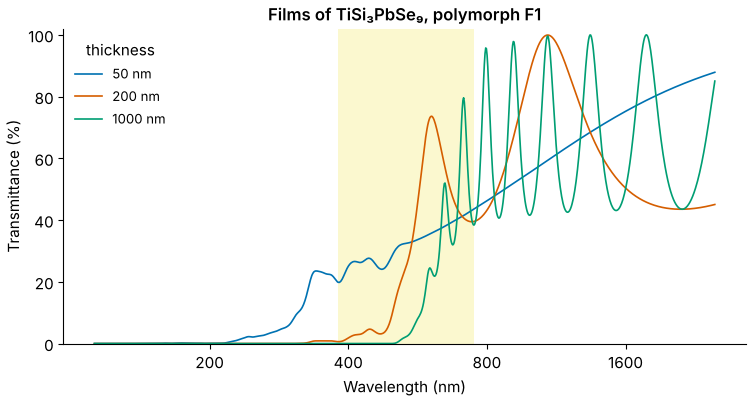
The transmittance of free-standing films of fine grains, with their interference fringes, moved up by 0.68 eV to HSE06's gap. Yellow marks the visible range.

#### Refractive index

Under the gap the principal indices are the roots of the tensor's eigenvalues, and the birefringence is the greatest less the least. The lattice's part, which lowers the index in the infrared, is left out.

| Wavelength (nm) | Least | Middle | Greatest | Mean | Birefringence |
| --- | --- | --- | --- | --- | --- |
| 1550 | 2.546 | 2.710 | 2.752 | 2.669 | 0.206 |
| 2500 | 2.530 | 2.687 | 2.731 | 2.649 | 0.201 |
| 5000 | 2.523 | 2.676 | 2.721 | 2.640 | 0.198 |

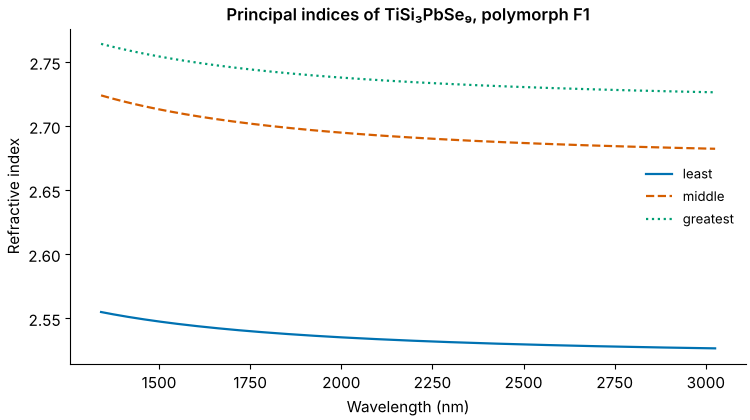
The three principal refractive indices where the crystal doesn't absorb by direct transitions, moved up by 0.68 eV to HSE06's gap. The lattice's part is left out.

Up to 0.77 eV the mean permittivity fits Sellmeier's form n² = 3.9482 + 3.0127 λ²/(λ² − 0.13044), with λ in µm, and misses by 1.1e-05 as a root mean square. From it come the group index, n − λ dn/dλ, and the dispersion of the group velocity, λ³/(2πc²) d²n/dλ². The lattice's part, which turns the dispersion negative in the infrared, is left out.

| Wavelength (nm) | Index | Group index | Dispersion (fs²/mm) |
| --- | --- | --- | --- |
| 2500 | 2.650 | 2.675 | 337 |

#### Excitons

The gap is indirect, so this is the exciton between the two band edges, and not the one that light makes directly. The band structure's run gave the edges' curvatures along x, y and z, as inverse masses in units of the free electron's: 2.761, 0.031, 0.000 for holes and 2.336, 0.110, 0.000 for electrons. Their means are 0.931 and 0.815, so the reduced mass is μ = 1/(0.931 + 0.815) = 0.573. With the electronic permittivity ε = 6.96, the hydrogen model binds an exciton by 13.606 eV × μ/ε² = 161 meV, at a radius of 0.529 Å × ε/μ = 6.4 Å. That radius is under 8 Å, the least at which the model is trusted here, so the number only says that the exciton is tightly bound.

#### As a solar absorber

A film of thickness d with a mirror behind it absorbs the share 1 − exp(−2αd) of each energy in the standard spectrum AM1.5G (ASTM G173, 1000 W/m²), which gives its short-circuit current J. Its dark current is taken as the emission of a perfect absorber with its gap of 1.0206 eV, without spin–orbit coupling, at 300 K: J₀ = 2πq (kT)³ (x² + 2x + 2) exp(−x)/(h³c²) = 3.21e-12 mA/cm², with q the electron's charge and x the gap over kT. So a weak edge lowers the current, and isn't allowed to raise the open-circuit voltage, V = kT ln(J/J₀ + 1)/q. The efficiency is the greatest power on the diode's curve, J × V × the fill factor, over the sunlight's. All the sunlight above the gap would give 47.1 mA/cm² and 31.7%, which is Shockley and Queisser's limit. Defects, reflection and transport are left out.

| Thickness (nm) | J (mA/cm²) | Share of the light above the gap (%) | V (V) | Fill factor | Efficiency (%) |
| --- | --- | --- | --- | --- | --- |
| 50 | 6.87 | 15 | 0.734 | 0.851 | 4.3 |
| 100 | 9.54 | 20 | 0.742 | 0.852 | 6.0 |
| 200 | 12.11 | 26 | 0.749 | 0.853 | 7.7 |
| 500 | 15.68 | 33 | 0.755 | 0.854 | 10.1 |
| 1000 | 18.50 | 39 | 0.760 | 0.855 | 12.0 |
| 2000 | 21.35 | 45 | 0.763 | 0.855 | 13.9 |
| 5000 | 25.17 | 53 | 0.768 | 0.856 | 16.5 |

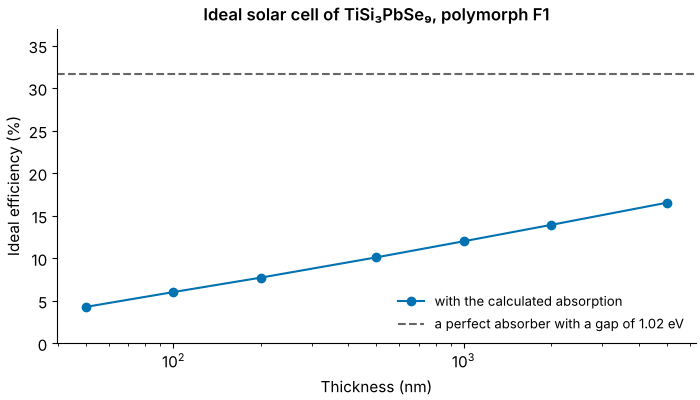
An ideal solar cell's efficiency against the film's thickness, with two passes of the light and a perfect absorber's dark current.

#### Error bars

Each value was found again from the coarser mesh's spectrum, and with the gap raised by its own error bar. Its error bar is the root of the sum of the two changes' squares. That covers the sampling of the Brillouin zone alone, and not along a₃, where both meshes have the same count. The last column has each value with r²SCAN+rVV10's own gap, and so shows how much it hangs on the functional. Neither covers excitons, local fields or the lattice's motion.

|  | Finer mesh | Coarser mesh | Gap raised by its error bar | ± | With no shift |
| --- | --- | --- | --- | --- | --- |
| Mean electronic permittivity after the shift | 6.961 | 6.928 | 6.829 | 0.136 | 7.875 |
| Least principal permittivity | 6.351 | 6.352 | 6.242 | 0.109 | 7.095 |
| Greatest principal permittivity | 7.387 | 7.387 | 7.244 | 0.143 | 8.379 |
| Mean index at 1550 nm | 2.6694 | 2.6626 | 2.6417 | 0.0286 | – |
| Birefringence at 1550 nm without local fields | 0.2062 | 0.2062 | 0.2007 | 0.0055 | – |
| Energy at which absorption first reaches 1 per µm (eV) | 2.066 | 2.163 | 2.174 | 0.145 | 1.458 |
| Absorption 0.5 eV above the least direct gap (1/µm) | 0.02 | 0.03 | 0.02 | 0.00 | 0.01 |
| Absorption 1 eV above the least direct gap (1/µm) | 0.81 | 0.93 | 0.86 | 0.13 | 0.52 |
| Ideal solar efficiency of a 500 nm film (%) | 10.11 | 10.07 | 10.00 | 0.12 | 2.86 |
| Ideal solar efficiency of a 2 µm film (%) | 13.93 | 14.24 | 13.96 | 0.31 | 3.77 |
| Solar limit of a perfect absorber with the same gap (%) | 31.66 | 31.66 | 33.48 | 1.82 | 6.76 |
| Reflectance at 589 nm (%) | 24.82 | 24.30 | 23.95 | 1.02 | 27.05 |

The error bar of HSE06's gaps is the 0.1198 eV between its two meshes, and covers the mesh alone.

#### Limits

The shift rests on HSE06. Another hybrid can give another gap, which the error bars don't cover.

The exciton's radius is too small for the hydrogen model, so its binding is only a rough size.

Local fields differ between the axes, so they can change the birefringence by far more than its error bar here. A self-consistent response to a field includes them, and this spectrum doesn't.

Gaussians at a few k-points give the absorption just above the edge as separate bumps, and what they spill under the least direct gap is cut from ε₂ but kept in ε₁. So the onset and any thin film's efficiency are rough.

```

mean index at 1550 nm: 2.675, not 2.669 (0.2% more)
local fields are still left out, and the other values, tables and pictures keep the first bands
wall time: 2966 s on 16 CPU cores (AMD EPYC)
```

Further known sources of error: the limited number of empty bands.

## Carrier masses of TiSi3PbSe9 (F1)

The bands are VASP's, in r²SCAN, with a Hubbard U where the polymorph has one.

The values are those of state F1-1, which stands for the polymorph.

### The bands

The cell, in Å, is the one relaxed in r²SCAN+rVV10, with 42 atoms. Tensors below are in its Cartesian frame, directions in square brackets are the nearest short multiples of its vectors, within 8°, and k-points are fractions of its reciprocal vectors.

```
    3.6463     0.0007     0.0008
   -1.8202     9.2266     0.0125
   -1.8127    -0.7110    33.3863
```

The density was found in r²SCAN without spin–orbit coupling, in VASP, with plane waves to 500 eV on a 7×3×2 mesh. rVV10, which serves the forces, is left out.

VASP printed these iterations, with the energy, its change and the residuals:

```
       N       E                     dE             d eps       ncg     rms          rms(c)
DAV:   1    -0.708131402791E+03   -0.70813E+03   -0.13814E+01 12416   0.196E+01    0.111E+01
DAV:   2    -0.729440376663E+03   -0.21309E+02   -0.83327E+01 13160   0.549E+01    0.346E+01
DAV:   3    -0.709151562304E+03    0.20289E+02   -0.11772E+02 12652   0.442E+01    0.111E+01
DAV:   4    -0.707288139854E+03    0.18634E+01   -0.70173E+00 13224   0.119E+01    0.708E+00
DAV:   5    -0.706446521639E+03    0.84162E+00   -0.21535E+00 14120   0.575E+00    0.401E+00
DAV:   6    -0.706309725015E+03    0.13680E+00   -0.89794E-01 13656   0.375E+00    0.200E+00
DAV:   7    -0.706288663196E+03    0.21062E-01   -0.15982E+00 12928   0.306E+00    0.200E+00
DAV:   8    -0.706206666345E+03    0.81997E-01   -0.21127E-01 13624   0.179E+00    0.101E+00
DAV:   9    -0.706200452843E+03    0.62135E-02   -0.68591E-02 13208   0.101E+00    0.765E-01
DAV:  10    -0.706189183055E+03    0.11270E-01   -0.17857E-02 13792   0.757E-01    0.484E-01
DAV:  11    -0.706184940088E+03    0.42430E-02   -0.89066E-03 12940   0.451E-01    0.399E-01
DAV:  12    -0.706180506830E+03    0.44333E-02   -0.11339E-02 13688   0.536E-01    0.117E-01
DAV:  13    -0.706180890001E+03   -0.38317E-03   -0.64741E-03 12712   0.260E-01    0.114E-01
DAV:  14    -0.706180488082E+03    0.40192E-03   -0.13176E-03 12520   0.252E-01    0.452E-02
DAV:  15    -0.706180568061E+03   -0.79979E-04   -0.93176E-04 11568   0.149E-01    0.378E-02
DAV:  16    -0.706180527507E+03    0.40553E-04   -0.61856E-05  6800   0.766E-02    0.974E-03
DAV:  17    -0.706180531669E+03   -0.41618E-05   -0.48668E-05  6472   0.583E-02
   1 F= -.70618053E+03 E0= -.70618053E+03  d E =-.303452E-15
```

Transport needs the bands' slopes within a few kT of each edge, which a uniform mesh smooths over where a valley is narrow. So the levels were found on a 12×6×2 mesh, and its spacing was then halved, up to three times, wherever a band bends sharply near an edge. That gave 142 distinct k-points, 76 of them on the uniform mesh. 17 valence and 13 conduction bands come within 1.2 eV of the edges, and BoltzTraP2 fitted each by a Fourier series that reaches 123 Å in real space. The density, the levels and the fit took 12032 s on 16 CPUs (Intel Xeon).

These are the levels in eV that VASP returned at those k-points, beginning with the nearest to either edge. V1 is the highest valence level and C1 the lowest conduction level.

| k | V3 | V2 | V1 | C1 | C2 | C3 |
| --- | --- | --- | --- | --- | --- | --- |
| (0, 0.5, 0) | 2.4920 | 2.7075 | 2.9589 | 3.3000 | 3.4485 | 3.6762 |
| (0, 0.5, 0.5) | 2.4919 | 2.7075 | 2.9589 | 3.3000 | 3.4486 | 3.6761 |
| (0, 0.5, 0.25) | 2.4920 | 2.7075 | 2.9589 | 3.3000 | 3.4486 | 3.6761 |
| (0, 0, 0) | 2.4921 | 2.6691 | 2.9641 | 3.3283 | 3.4623 | 3.5514 |
| (0, 0, 0.5) | 2.4922 | 2.6691 | 2.9641 | 3.3282 | 3.4627 | 3.5510 |
| (0, 0, 0.25) | 2.4922 | 2.6691 | 2.9641 | 3.3283 | 3.4625 | 3.5512 |
| (0, 0.083, 0) | 2.4926 | 2.6716 | 2.9638 | 3.3259 | 3.4625 | 3.5513 |
| (0, 0.083, 0.25) | 2.4926 | 2.6716 | 2.9638 | 3.3258 | 3.4627 | 3.5512 |
| (0, 0.083, 0.5) | 2.4926 | 2.6716 | 2.9638 | 3.3258 | 3.4629 | 3.5510 |
| (0, 0.083, −0.25) | 2.4926 | 2.6716 | 2.9638 | 3.3259 | 3.4628 | 3.5510 |
| (0, 0.167, 0) | 2.4934 | 2.6785 | 2.9629 | 3.3195 | 3.4627 | 3.5573 |
| (0, 0.167, 0.5) | 2.4935 | 2.6785 | 2.9629 | 3.3195 | 3.4629 | 3.5572 |
| (0, 0.167, 0.25) | 2.4934 | 2.6785 | 2.9629 | 3.3195 | 3.4627 | 3.5574 |
| (0, 0.167, −0.25) | 2.4934 | 2.6785 | 2.9629 | 3.3195 | 3.4629 | 3.5572 |
| (0, 0.417, 0) | 2.4924 | 2.7049 | 2.9593 | 3.3013 | 3.4500 | 3.6738 |
| (0, 0.417, 0.25) | 2.4923 | 2.7049 | 2.9593 | 3.3013 | 3.4500 | 3.6735 |
| (0, 0.417, 0.5) | 2.4923 | 2.7049 | 2.9593 | 3.3013 | 3.4500 | 3.6733 |
| (0, 0.417, −0.25) | 2.4923 | 2.7049 | 2.9593 | 3.3013 | 3.4500 | 3.6735 |
| (0, 0.25, 0) | 2.4937 | 2.6881 | 2.9616 | 3.3117 | 3.4595 | 3.5822 |
| (0, 0.25, 0.25) | 2.4937 | 2.6881 | 2.9616 | 3.3118 | 3.4595 | 3.5823 |
| (0, 0.25, 0.5) | 2.4937 | 2.6881 | 2.9616 | 3.3117 | 3.4596 | 3.5823 |
| (0, 0.25, −0.25) | 2.4937 | 2.6881 | 2.9616 | 3.3117 | 3.4596 | 3.5822 |
| (0, 0.333, 0) | 2.4932 | 2.6977 | 2.9603 | 3.3052 | 3.4540 | 3.6263 |
| (0, 0.333, 0.5) | 2.4932 | 2.6977 | 2.9603 | 3.3052 | 3.4541 | 3.6263 |
| (0, 0.333, 0.25) | 2.4932 | 2.6977 | 2.9603 | 3.3052 | 3.4540 | 3.6263 |
| (0, 0.333, −0.25) | 2.4932 | 2.6977 | 2.9603 | 3.3052 | 3.4541 | 3.6263 |
| (0.042, 0.5, 0) | 2.4393 | 2.6458 | 2.9059 | 3.3449 | 3.4923 | 3.7204 |
| (0.042, 0.5, 0.25) | 2.4393 | 2.6458 | 2.9059 | 3.3449 | 3.4923 | 3.7204 |
| (0.042, 0.5, 0.5) | 2.4392 | 2.6458 | 2.9059 | 3.3449 | 3.4923 | 3.7204 |
| (0.042, 0.5, −0.25) | 2.4393 | 2.6458 | 2.9059 | 3.3449 | 3.4923 | 3.7204 |
| (0.042, 0.417, 0) | 2.4396 | 2.6445 | 2.9061 | 3.3454 | 3.4928 | 3.7210 |
| (0.042, 0.417, 0.25) | 2.4395 | 2.6445 | 2.9061 | 3.3454 | 3.4928 | 3.7210 |
| (0.042, 0.417, 0.5) | 2.4395 | 2.6445 | 2.9061 | 3.3454 | 3.4928 | 3.7209 |
| (0.042, 0.417, −0.25) | 2.4395 | 2.6445 | 2.9061 | 3.3454 | 3.4928 | 3.7210 |
| (0.042, −0.417, 0) | 2.4401 | 2.6416 | 2.9065 | 3.3462 | 3.4937 | 3.7220 |
| (0.042, −0.417, 0.25) | 2.4401 | 2.6416 | 2.9065 | 3.3462 | 3.4937 | 3.7220 |
| (0.042, −0.417, 0.5) | 2.4401 | 2.6416 | 2.9065 | 3.3462 | 3.4937 | 3.7220 |
| (0.042, −0.417, −0.25) | 2.4401 | 2.6416 | 2.9065 | 3.3462 | 3.4937 | 3.7220 |
| (0.042, 0.333, 0) | 2.4409 | 2.6380 | 2.9070 | 3.3477 | 3.4954 | 3.7240 |
| (0.042, 0.333, 0.25) | 2.4408 | 2.6379 | 2.9070 | 3.3477 | 3.4954 | 3.7239 |
| (0.042, 0.333, 0.5) | 2.4408 | 2.6379 | 2.9070 | 3.3477 | 3.4954 | 3.7239 |
| (0.042, 0.333, −0.25) | 2.4409 | 2.6380 | 2.9070 | 3.3477 | 3.4954 | 3.7239 |
| (0.042, −0.333, 0) | 2.4421 | 2.6332 | 2.9077 | 3.3496 | 3.4975 | 3.7264 |
| (0.042, −0.333, 0.25) | 2.4420 | 2.6332 | 2.9077 | 3.3496 | 3.4975 | 3.7263 |
| (0.042, −0.333, 0.5) | 2.4420 | 2.6332 | 2.9077 | 3.3496 | 3.4975 | 3.7263 |
| (0.042, −0.333, −0.25) | 2.4420 | 2.6332 | 2.9077 | 3.3496 | 3.4975 | 3.7263 |
| (0.042, 0.25, 0) | 2.4435 | 2.6285 | 2.9084 | 3.3524 | 3.5005 | 3.7267 |
| (0.042, 0.25, 0.25) | 2.4434 | 2.6285 | 2.9084 | 3.3524 | 3.5005 | 3.7266 |
| (0.042, 0.25, 0.5) | 2.4434 | 2.6285 | 2.9084 | 3.3524 | 3.5005 | 3.7264 |
| (0.042, 0.25, −0.25) | 2.4435 | 2.6285 | 2.9084 | 3.3524 | 3.5005 | 3.7264 |
| (0.042, 0, 0) | 2.4603 | 2.6119 | 2.9111 | 3.3712 | 3.5196 | 3.6690 |
| (0.042, 0, 0.25) | 2.4603 | 2.6119 | 2.9111 | 3.3712 | 3.5197 | 3.6689 |
| (0.042, 0, 0.5) | 2.4603 | 2.6119 | 2.9111 | 3.3712 | 3.5198 | 3.6688 |
| (0.042, 0, −0.25) | 2.4603 | 2.6119 | 2.9111 | 3.3712 | 3.5197 | 3.6689 |
| (0.042, −0.083, 0) | 2.4587 | 2.6125 | 2.9110 | 3.3697 | 3.5180 | 3.6709 |
| (0.042, −0.083, 0.25) | 2.4587 | 2.6125 | 2.9110 | 3.3696 | 3.5181 | 3.6708 |
| (0.042, −0.083, 0.5) | 2.4587 | 2.6125 | 2.9110 | 3.3696 | 3.5182 | 3.6708 |
| (0.042, −0.083, −0.25) | 2.4586 | 2.6124 | 2.9110 | 3.3697 | 3.5181 | 3.6709 |
| (0.042, 0.083, 0) | 2.4556 | 2.6139 | 2.9107 | 3.3669 | 3.5153 | 3.6752 |
| (0.042, 0.083, 0.25) | 2.4555 | 2.6139 | 2.9107 | 3.3669 | 3.5153 | 3.6751 |
| (0.042, 0.083, 0.5) | 2.4556 | 2.6139 | 2.9107 | 3.3669 | 3.5154 | 3.6751 |
| (0.042, 0.083, −0.25) | 2.4557 | 2.6139 | 2.9107 | 3.3669 | 3.5153 | 3.6751 |
| (0.042, −0.167, 0) | 2.4521 | 2.6161 | 2.9102 | 3.3632 | 3.5116 | 3.6823 |
| (0.042, −0.167, 0.25) | 2.4522 | 2.6161 | 2.9102 | 3.3632 | 3.5116 | 3.6822 |
| (0.042, −0.167, 0.5) | 2.4520 | 2.6161 | 2.9102 | 3.3632 | 3.5117 | 3.6822 |
| (0.042, −0.167, −0.25) | 2.4519 | 2.6161 | 2.9102 | 3.3632 | 3.5116 | 3.6823 |
| (0.042, 0.167, 0) | 2.4484 | 2.6195 | 2.9097 | 3.3594 | 3.5078 | 3.6931 |
| (0.042, 0.167, 0.25) | 2.4482 | 2.6195 | 2.9097 | 3.3594 | 3.5078 | 3.6931 |
| (0.042, 0.167, 0.5) | 2.4483 | 2.6195 | 2.9097 | 3.3594 | 3.5079 | 3.6931 |
| (0.042, 0.167, −0.25) | 2.4485 | 2.6195 | 2.9097 | 3.3594 | 3.5078 | 3.6931 |
| (0.042, −0.25, 0) | 2.4457 | 2.6235 | 2.9090 | 3.3555 | 3.5038 | 3.7079 |
| (0.042, −0.25, 0.25) | 2.4457 | 2.6235 | 2.9090 | 3.3555 | 3.5039 | 3.7079 |
| (0.042, −0.25, 0.5) | 2.4456 | 2.6235 | 2.9090 | 3.3555 | 3.5038 | 3.7079 |
| (0.042, −0.25, −0.25) | 2.4455 | 2.6235 | 2.9090 | 3.3555 | 3.5038 | 3.7079 |
| (0.083, 0.333, 0) | 2.3062 | 2.4928 | 2.7619 | 3.4455 | 3.5899 | 3.8192 |
| (0.083, 0.333, 0.5) | 2.3057 | 2.4928 | 2.7619 | 3.4455 | 3.5900 | 3.8192 |
| (0.083, 0.5, 0) | 2.2985 | 2.4965 | 2.7608 | 3.4457 | 3.5899 | 3.8191 |
| (0.083, 0.5, 0.5) | 2.2981 | 2.4965 | 2.7608 | 3.4457 | 3.5900 | 3.8190 |
| (0.083, −0.333, 0) | 2.3394 | 2.4880 | 2.7636 | 3.4459 | 3.5909 | 3.8203 |
| (0.083, −0.333, 0.5) | 2.3386 | 2.4880 | 2.7636 | 3.4459 | 3.5909 | 3.8203 |
| (0.083, 0.167, 0) | 2.3765 | 2.4900 | 2.7656 | 3.4487 | 3.5948 | 3.8243 |
| (0.083, 0.167, 0.5) | 2.3765 | 2.4899 | 2.7657 | 3.4487 | 3.5948 | 3.8242 |
| (0.083, −0.167, 0) | 2.3986 | 2.4996 | 2.7671 | 3.4530 | 3.6004 | 3.8297 |
| (0.083, −0.167, 0.5) | 2.3986 | 2.4995 | 2.7671 | 3.4530 | 3.6005 | 3.8297 |
| (0.083, 0, 0) | 2.4068 | 2.5093 | 2.7680 | 3.4568 | 3.6054 | 3.8342 |
| (0.083, 0, 0.5) | 2.4067 | 2.5094 | 2.7680 | 3.4568 | 3.6054 | 3.8342 |
| (0.167, 0, 0) | 2.1499 | 2.2941 | 2.4199 | 3.6000 | 3.7380 | 3.9686 |
| (0.167, 0, 0.5) | 2.1511 | 2.2942 | 2.4199 | 3.6000 | 3.7380 | 3.9686 |
| (0.167, −0.167, 0) | 2.1494 | 2.2940 | 2.4195 | 3.6000 | 3.7380 | 3.9687 |
| (0.167, −0.167, 0.5) | 2.1508 | 2.2937 | 2.4197 | 3.6000 | 3.7380 | 3.9687 |
| (0.167, 0.167, 0) | 2.1134 | 2.2816 | 2.4119 | 3.6146 | 3.7520 | 3.9826 |
| (0.167, 0.167, 0.5) | 2.1160 | 2.2820 | 2.4118 | 3.6146 | 3.7520 | 3.9826 |
| (0.167, −0.333, 0) | 2.1127 | 2.2812 | 2.4111 | 3.6146 | 3.7520 | 3.9826 |
| (0.167, −0.333, 0.5) | 2.1147 | 2.2812 | 2.4113 | 3.6146 | 3.7520 | 3.9826 |
| (0.167, 0.333, 0.5) | 2.0886 | 2.2678 | 2.4004 | 3.6291 | 3.7656 | 3.9965 |
| (0.167, 0.5, 0) | 2.0875 | 2.2674 | 2.4001 | 3.6291 | 3.7656 | 3.9965 |
| (0.167, 0.5, 0.5) | 2.0880 | 2.2673 | 2.4001 | 3.6291 | 3.7656 | 3.9965 |
| (0.167, 0.333, 0) | 2.0881 | 2.2677 | 2.4005 | 3.6292 | 3.7656 | 3.9965 |
| (0.25, −0.167, 0) | 1.9179 | 2.0039 | 2.1153 | 3.6808 | 3.8173 | 3.9672 |
| (0.25, −0.167, 0.5) | 1.9179 | 2.0035 | 2.1154 | 3.6808 | 3.8173 | 3.9672 |
| (0.25, 0, 0) | 1.9133 | 2.0024 | 2.1336 | 3.6847 | 3.8219 | 3.9671 |
| (0.25, 0, 0.5) | 1.9136 | 2.0026 | 2.1336 | 3.6847 | 3.8219 | 3.9671 |
| (0.25, −0.333, 0) | 1.9029 | 2.0052 | 2.1592 | 3.6911 | 3.8296 | 3.9657 |
| (0.25, −0.333, 0.5) | 1.9027 | 2.0052 | 2.1593 | 3.6911 | 3.8296 | 3.9657 |
| (0.25, 0.167, 0) | 1.8950 | 2.0144 | 2.1869 | 3.6974 | 3.8371 | 3.9619 |
| (0.25, 0.167, 0.5) | 1.8950 | 2.0148 | 2.1869 | 3.6974 | 3.8371 | 3.9619 |
| (0.25, 0.5, 0) | 1.8930 | 2.0235 | 2.2091 | 3.7025 | 3.8433 | 3.9546 |
| (0.25, 0.5, 0.5) | 1.8954 | 2.0235 | 2.2091 | 3.7025 | 3.8434 | 3.9546 |
| (0.25, 0.333, 0) | 1.8979 | 2.0307 | 2.2228 | 3.7050 | 3.8464 | 3.9481 |
| (0.25, 0.333, 0.5) | 1.8989 | 2.0307 | 2.2228 | 3.7050 | 3.8464 | 3.9481 |
| (0.333, 0.333, 0) | 1.7128 | 1.8767 | 2.0351 | 3.7087 | 3.8536 | 3.9914 |
| (0.333, 0.333, 0.5) | 1.7105 | 1.8764 | 2.0353 | 3.7088 | 3.8539 | 3.9915 |
| (0.333, 0.167, 0) | 1.6898 | 1.8676 | 2.0047 | 3.7191 | 3.8652 | 3.9820 |
| (0.333, 0.167, 0.5) | 1.6883 | 1.8683 | 2.0045 | 3.7191 | 3.8652 | 3.9818 |
| (0.333, 0.5, 0) | 1.6869 | 1.8679 | 2.0051 | 3.7193 | 3.8656 | 3.9820 |
| (0.333, 0.5, 0.5) | 1.6899 | 1.8672 | 2.0054 | 3.7194 | 3.8655 | 3.9819 |
| (0.333, 0, 0) | 1.6655 | 1.8263 | 1.9507 | 3.7409 | 3.8859 | 3.9713 |
| (0.333, 0, 0.5) | 1.6666 | 1.8265 | 1.9506 | 3.7409 | 3.8859 | 3.9713 |
| (0.333, −0.333, 0.5) | 1.6644 | 1.8249 | 1.9522 | 3.7410 | 3.8861 | 3.9716 |
| (0.333, −0.333, 0) | 1.6647 | 1.8254 | 1.9520 | 3.7412 | 3.8862 | 3.9714 |
| (0.333, −0.167, 0.5) | 1.7012 | 1.7480 | 1.9337 | 3.7510 | 3.8942 | 3.9664 |
| (0.333, −0.167, 0) | 1.7011 | 1.7480 | 1.9337 | 3.7511 | 3.8944 | 3.9665 |
| (0.417, 0.333, 0.5) | 1.6016 | 1.6963 | 1.9950 | 3.7544 | 3.8932 | 3.9305 |
| (0.417, 0.333, 0) | 1.6015 | 1.6963 | 1.9950 | 3.7545 | 3.8932 | 3.9305 |
| (0.417, 0.167, 0.5) | 1.5911 | 1.6985 | 1.9883 | 3.7588 | 3.8989 | 3.9339 |
| (0.417, 0.167, 0) | 1.5932 | 1.6985 | 1.9883 | 3.7589 | 3.8989 | 3.9339 |
| (0.417, 0.5, 0) | 1.5690 | 1.6993 | 1.9796 | 3.7664 | 3.9101 | 3.9382 |
| (0.417, 0.5, 0.5) | 1.5700 | 1.6995 | 1.9796 | 3.7664 | 3.9099 | 3.9383 |
| (0.417, 0, 0.5) | 1.5626 | 1.6911 | 1.9671 | 3.7754 | 3.9221 | 3.9432 |
| (0.417, 0, 0) | 1.5630 | 1.6914 | 1.9670 | 3.7755 | 3.9221 | 3.9435 |
| (0.417, −0.333, 0) | 1.5667 | 1.6674 | 1.9596 | 3.7836 | 3.9297 | 3.9495 |
| (0.417, −0.333, 0.5) | 1.5667 | 1.6677 | 1.9596 | 3.7836 | 3.9295 | 3.9497 |
| (0.5, 0.167, 0.5) | 1.5571 | 1.6541 | 1.9988 | 3.7863 | 3.9145 | 3.9429 |
| (0.5, 0.167, 0) | 1.5585 | 1.6538 | 1.9988 | 3.7864 | 3.9145 | 3.9430 |
| (0.5, 0.333, 0) | 1.5576 | 1.6541 | 1.9996 | 3.7864 | 3.9141 | 3.9431 |
| (0.5, 0.333, 0.5) | 1.5589 | 1.6537 | 1.9996 | 3.7864 | 3.9140 | 3.9430 |
| (0.417, −0.167, 0) | 1.5744 | 1.6346 | 1.9537 | 3.7884 | 3.9331 | 3.9538 |
| (0.417, −0.167, 0.5) | 1.5744 | 1.6344 | 1.9537 | 3.7885 | 3.9332 | 3.9538 |
| (0.5, 0, 0.5) | 1.5184 | 1.6815 | 1.9994 | 3.7890 | 3.9162 | 3.9420 |
| (0.5, 0, 0) | 1.5184 | 1.6814 | 1.9993 | 3.7892 | 3.9163 | 3.9420 |
| (0.5, 0.5, 0) | 1.5163 | 1.6817 | 2.0009 | 3.7892 | 3.9159 | 3.9426 |
| (0.5, 0.5, 0.5) | 1.5165 | 1.6816 | 2.0009 | 3.7892 | 3.9160 | 3.9421 |

BoltzTraP2 returned 2.9641 eV for the valence band's top and 3.3000 eV for the conduction band's bottom. Their difference is a gap of 0.336 eV, against 0.339 eV in the run that relaxed the cell, which had rVV10 and other settings. A semilocal gap is too narrow, and a hybrid functional widens it by mixing in exact exchange. In separate runs in our DFT code, the dielectric-dependent hybrid of r²SCAN made this state's gap 0.797 eV wider than r²SCAN did, so for transport the two sides were moved that much further apart. That matters only for carriers that heat excites across it, and leaves the masses as they are.

A series can swing between its points, so 32 further k-points beside the edges were calculated and kept out of the fit:

| k | V1 calculated | V1 fitted | C1 calculated | C1 fitted |
| --- | --- | --- | --- | --- |
| (0.002, −0.012, −0.022) | 2.9639 | 2.9639 | 3.3284 | 3.3284 |
| (−0.013, −0.009, 0.056) | 2.9587 | 2.9589 | 3.3331 | 3.3330 |
| (−0.008, 0.032, −0.141) | 2.9620 | 2.9621 | 3.3299 | 3.3299 |
| (−0.034, 0.059, 0.114) | 2.9283 | 2.9285 | 3.3577 | 3.3576 |
| (0.002, −0.012, 0.478) | 2.9639 | 2.9639 | 3.3283 | 3.3283 |
| (−0.013, −0.009, −0.444) | 2.9587 | 2.9589 | 3.3330 | 3.3329 |
| (−0.008, 0.032, 0.359) | 2.9620 | 2.9621 | 3.3298 | 3.3298 |
| (−0.034, 0.059, −0.387) | 2.9283 | 2.9285 | 3.3576 | 3.3575 |
| (0.002, 0.155, −0.022) | 2.9628 | 2.9629 | 3.3206 | 3.3206 |
| (−0.013, 0.158, 0.056) | 2.9577 | 2.9578 | 3.3255 | 3.3254 |
| (−0.008, 0.199, −0.141) | 2.9604 | 2.9605 | 3.3186 | 3.3186 |
| (−0.034, 0.226, 0.114) | 2.9266 | 2.9267 | 3.3444 | 3.3444 |
| (0.002, 0.155, 0.478) | 2.9628 | 2.9629 | 3.3206 | 3.3206 |
| (−0.013, 0.158, −0.444) | 2.9577 | 2.9578 | 3.3254 | 3.3254 |
| (−0.008, 0.199, 0.359) | 2.9604 | 2.9605 | 3.3186 | 3.3187 |
| (−0.034, 0.226, −0.387) | 2.9266 | 2.9267 | 3.3444 | 3.3444 |
| (0.002, 0.322, −0.022) | 2.9603 | 2.9603 | 3.3061 | 3.3061 |
| (−0.013, 0.325, 0.056) | 2.9552 | 2.9552 | 3.3108 | 3.3108 |
| (−0.008, 0.365, −0.141) | 2.9579 | 2.9579 | 3.3054 | 3.3054 |
| (−0.034, 0.392, 0.114) | 2.9240 | 2.9240 | 3.3331 | 3.3331 |
| (0.002, 0.322, 0.478) | 2.9603 | 2.9603 | 3.3061 | 3.3061 |
| (−0.013, 0.325, −0.444) | 2.9552 | 2.9552 | 3.3108 | 3.3108 |
| (−0.008, 0.365, 0.359) | 2.9579 | 2.9579 | 3.3054 | 3.3054 |
| (−0.034, 0.392, −0.387) | 2.9240 | 2.9240 | 3.3331 | 3.3331 |
| (0.002, 0.488, −0.022) | 2.9587 | 2.9587 | 3.3002 | 3.3002 |
| (−0.013, 0.491, 0.056) | 2.9536 | 2.9536 | 3.3048 | 3.3048 |
| (−0.008, −0.468, −0.141) | 2.9569 | 2.9569 | 3.3019 | 3.3020 |
| (−0.034, −0.441, 0.114) | 2.9232 | 2.9232 | 3.3311 | 3.3311 |
| (0.002, 0.488, 0.478) | 2.9587 | 2.9587 | 3.3002 | 3.3002 |
| (−0.013, 0.491, −0.444) | 2.9536 | 2.9536 | 3.3048 | 3.3048 |
| (−0.008, −0.468, 0.359) | 2.9569 | 2.9569 | 3.3019 | 3.3020 |
| (−0.034, −0.441, −0.387) | 2.9232 | 2.9232 | 3.3311 | 3.3311 |

Over all the bands, weighted by how near each level is to its edge, the root mean square miss is 0.7 meV. The series doesn't overshoot the calculated edges.

### Valleys and band edges

A valley is a minimum of a band's distance from the gap. Minima with a barrier of under 15 meV between them count as one valley, which is placed at a point of symmetry if it holds one, and its depth is that of its lowest point. These lie within 0.3 eV of their edge. Copies are those that symmetry makes, less any that are joined in that way, and more copies or bands hold more carriers at the same energy.

| Carriers | k | Depth (eV) | Copies | Bands |
| --- | --- | --- | --- | --- |
| holes | (0, 0, 0) | 0.000 | 1 | 1 |
| holes | (0, 0.5, 0.5) | 0.257 | 1 | 1 |
| electrons | (0, 0.5, 0.5) | 0.000 | 1 | 1 |
| electrons | (0, 0.5, 0) | 0.149 | 1 | 1 |
| electrons | (0, 0, 0.5) | 0.251 | 1 | 1 |

The highest valence band is 1.03 eV wide among the calculated points, and the lowest conduction band 0.49 eV.

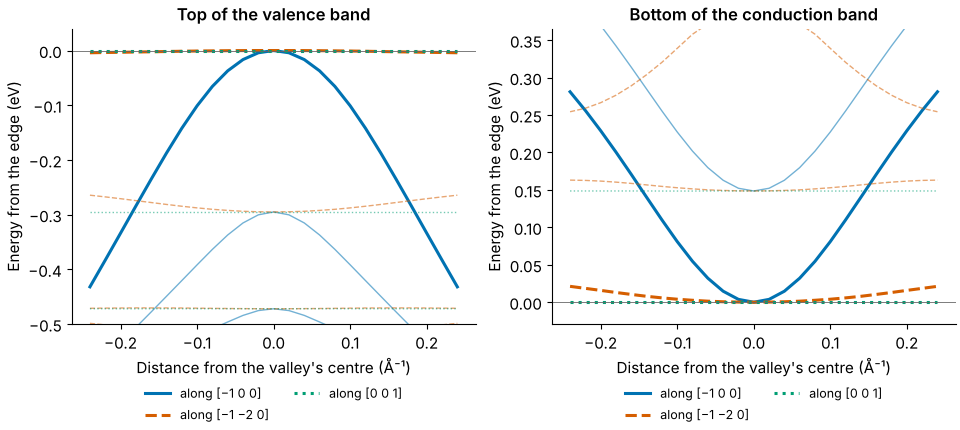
The interpolated bands of TiSi3PbSe9 (F1) near each edge, in r²SCAN, along the three principal axes of that side's conductivity. Thick lines are the band at the edge, and thin ones any of the next three that come into view. The two panels have their own scales.

The band at the holes' edge, in eV from that edge, through k = (0, 0, 0):

| Distance (Å⁻¹) | Along [−1 0 0] | Along [−1 −2 0] | Along [0 0 1] |
| --- | --- | --- | --- |
| −0.24 | −0.4319 | −0.0041 | 0.0000 |
| −0.22 | −0.3831 | −0.0036 | 0.0000 |
| −0.20 | −0.3338 | −0.0032 | 0.0000 |
| −0.18 | −0.2842 | −0.0027 | 0.0000 |
| −0.16 | −0.2352 | −0.0023 | 0.0000 |
| −0.14 | −0.1874 | −0.0018 | 0.0000 |
| −0.12 | −0.1421 | −0.0013 | 0.0000 |
| −0.10 | −0.1010 | −0.0009 | 0.0000 |
| −0.08 | −0.0655 | −0.0006 | 0.0000 |
| −0.06 | −0.0371 | −0.0003 | 0.0000 |
| −0.04 | −0.0165 | −0.0001 | 0.0000 |
| −0.02 | −0.0041 | 0.0000 | 0.0000 |
| 0.00 | 0.0000 | 0.0000 | 0.0000 |
| 0.02 | −0.0041 | 0.0000 | 0.0000 |
| 0.04 | −0.0165 | −0.0001 | 0.0000 |
| 0.06 | −0.0371 | −0.0003 | 0.0000 |
| 0.08 | −0.0655 | −0.0006 | 0.0000 |
| 0.10 | −0.1010 | −0.0009 | 0.0000 |
| 0.12 | −0.1421 | −0.0013 | 0.0000 |
| 0.14 | −0.1874 | −0.0018 | 0.0000 |
| 0.16 | −0.2352 | −0.0023 | 0.0000 |
| 0.18 | −0.2842 | −0.0027 | 0.0000 |
| 0.20 | −0.3338 | −0.0032 | 0.0000 |
| 0.22 | −0.3831 | −0.0036 | 0.0000 |
| 0.24 | −0.4319 | −0.0041 | 0.0000 |

Its rise is its mean move away from the gap at ±0.04 Å⁻¹, and a parabola has m/mₑ = 3.81 eV Å² × k² over that rise. These masses are the fitted series' at this one point, and the next section's average over all the warm carriers.

| Along | Rise (meV) | Mass (mₑ) |
| --- | --- | --- |
| [−1 0 0] | 16.50 | 0.37 |
| [−1 −2 0] | 0.10 | flat |
| [0 0 1] | 0.00 | flat |

The band at the electrons' edge, in eV from that edge, through k = (0, 0.5, 0.5):

| Distance (Å⁻¹) | Along [−1 0 0] | Along [−1 −2 0] | Along [0 0 1] |
| --- | --- | --- | --- |
| −0.24 | 0.2811 | 0.0212 | 0.0000 |
| −0.22 | 0.2561 | 0.0185 | 0.0000 |
| −0.20 | 0.2291 | 0.0158 | 0.0000 |
| −0.18 | 0.2005 | 0.0130 | 0.0000 |
| −0.16 | 0.1707 | 0.0104 | 0.0000 |
| −0.14 | 0.1402 | 0.0079 | 0.0000 |
| −0.12 | 0.1100 | 0.0058 | 0.0000 |
| −0.10 | 0.0810 | 0.0040 | 0.0000 |
| −0.08 | 0.0546 | 0.0026 | 0.0000 |
| −0.06 | 0.0321 | 0.0014 | 0.0000 |
| −0.04 | 0.0147 | 0.0006 | 0.0000 |
| −0.02 | 0.0038 | 0.0002 | 0.0000 |
| 0.00 | 0.0000 | 0.0000 | 0.0000 |
| 0.02 | 0.0038 | 0.0002 | 0.0000 |
| 0.04 | 0.0147 | 0.0006 | 0.0000 |
| 0.06 | 0.0321 | 0.0014 | 0.0000 |
| 0.08 | 0.0546 | 0.0026 | 0.0000 |
| 0.10 | 0.0810 | 0.0040 | 0.0000 |
| 0.12 | 0.1100 | 0.0058 | 0.0000 |
| 0.14 | 0.1402 | 0.0079 | 0.0000 |
| 0.16 | 0.1707 | 0.0104 | 0.0000 |
| 0.18 | 0.2005 | 0.0130 | 0.0000 |
| 0.20 | 0.2291 | 0.0158 | 0.0000 |
| 0.22 | 0.2561 | 0.0185 | 0.0000 |
| 0.24 | 0.2811 | 0.0212 | 0.0000 |

Its rises and masses are found in the same way. A rise that is smaller than the fit's miss gives only a rough mass.

| Along | Rise (meV) | Mass (mₑ) |
| --- | --- | --- |
| [−1 0 0] | 14.70 | 0.41 |
| [−1 −2 0] | 0.60 | 10 |
| [0 0 1] | 0.00 | flat |

### Effective masses

The mass that counts for conduction averages over every valley and band that the carriers occupy. With one time τ between collisions, σ = ne²τ/m, so the calculated σ/τ and n give the tensor 1/m without any knowledge of τ.

For holes at 300 K, BoltzTraP2 returned these densities and conductivities, with σ/τ in 10¹⁶ S/(m s):

| Fermi level into the band (eV) | Holes per cm³ | xx | xy | xz | yy | yz | zz |
| --- | --- | --- | --- | --- | --- | --- | --- |
| −0.230 | 1.14×10¹⁶ | 0.0857 | 0.0000 | 0.0000 | 0.0000 | 0.0000 | 0.0000 |
| −0.210 | 2.47×10¹⁶ | 0.1858 | 0.0000 | 0.0000 | 0.0001 | 0.0000 | 0.0000 |
| −0.190 | 5.36×10¹⁶ | 0.4028 | 0.0001 | 0.0001 | 0.0002 | 0.0000 | 0.0000 |
| −0.170 | 1.16×10¹⁷ | 0.8726 | 0.0002 | 0.0002 | 0.0005 | 0.0000 | 0.0000 |
| −0.150 | 2.52×10¹⁷ | 1.8895 | 0.0004 | 0.0004 | 0.0011 | 0.0000 | 0.0000 |
| −0.130 | 5.44×10¹⁷ | 4.0863 | 0.0008 | 0.0009 | 0.0023 | 0.0000 | 0.0000 |
| −0.110 | 1.17×10¹⁸ | 8.8137 | 0.0018 | 0.0020 | 0.0050 | 0.0000 | 0.0000 |
| −0.090 | 2.52×10¹⁸ | 18.9028 | 0.0038 | 0.0043 | 0.0106 | 0.0000 | 0.0000 |
| −0.070 | 5.34×10¹⁸ | 40.0601 | 0.0080 | 0.0091 | 0.0220 | 0.0000 | 0.0000 |
| −0.050 | 1.10×10¹⁹ | 82.8692 | 0.0166 | 0.0189 | 0.0437 | 0.0001 | 0.0000 |
| −0.030 | 2.19×10¹⁹ | 163.7410 | 0.0326 | 0.0374 | 0.0794 | 0.0001 | 0.0000 |
| −0.010 | 4.01×10¹⁹ | 299.5400 | 0.0594 | 0.0683 | 0.1254 | 0.0002 | 0.0000 |
| +0.010 | 6.61×10¹⁹ | 492.0240 | 0.0975 | 0.1123 | 0.1646 | 0.0003 | 0.0000 |
| +0.030 | 9.71×10¹⁹ | 717.1950 | 0.1428 | 0.1636 | 0.1802 | 0.0003 | 0.0001 |

Between those rows, the 1.0×10¹⁷ holes per cm³ of a net doping of 10¹⁷ have this σ/τ, in the same unit:

```
    0.7510     0.0002     0.0002
    0.0002     0.0004     0.0000
    0.0002     0.0000     0.0000
```

Dividing by ne²/mₑ = 0.2818, also in that unit, gives 1/m in 1/mₑ:

```
    2.665     0.001     0.001
    0.001     0.002     0.000
    0.001     0.000     0.000
```

Its principal masses are 0.38 along [1 0 0], over 30 along [1 2 0] and over 30 along [0 0 1]. The conductivity mass of grains side by side is their harmonic mean, 1.12 mₑ. The Fermi level lies 0.174 eV from the edge, inside the gap, where one parabolic band of free electrons would hold 3.01×10¹⁶ per cm³. The density-of-states mass is therefore (1.00×10¹⁷/3.01×10¹⁶)^(2/3) = 2.23 mₑ.

With four different tenths of the k-points left out of the fit, though never the two at the edges, the conductivity mass is 1.125, 1.125, 1.125 and 1.125. Its largest change, 3.0×10⁻⁴ mₑ, is taken as the error from the sampling.

For electrons at 300 K, BoltzTraP2 returned these densities and conductivities, with σ/τ in 10¹⁶ S/(m s):

| Fermi level into the band (eV) | Electrons per cm³ | xx | xy | xz | yy | yz | zz |
| --- | --- | --- | --- | --- | --- | --- | --- |
| −0.223 | 1.19×10¹⁶ | 0.0690 | 0.0000 | 0.0000 | 0.0013 | 0.0000 | 0.0000 |
| −0.203 | 2.58×10¹⁶ | 0.1496 | 0.0000 | 0.0000 | 0.0028 | 0.0000 | 0.0000 |
| −0.183 | 5.59×10¹⁶ | 0.3243 | 0.0000 | 0.0001 | 0.0061 | 0.0000 | 0.0000 |
| −0.163 | 1.21×10¹⁷ | 0.7026 | 0.0000 | 0.0002 | 0.0132 | 0.0000 | 0.0000 |
| −0.143 | 2.62×10¹⁷ | 1.5211 | 0.0001 | 0.0003 | 0.0286 | 0.0000 | 0.0000 |
| −0.123 | 5.67×10¹⁷ | 3.2889 | 0.0002 | 0.0008 | 0.0618 | 0.0001 | 0.0000 |
| −0.103 | 1.22×10¹⁸ | 7.0898 | 0.0005 | 0.0016 | 0.1328 | 0.0002 | 0.0000 |
| −0.083 | 2.62×10¹⁸ | 15.1876 | 0.0010 | 0.0035 | 0.2825 | 0.0004 | 0.0000 |
| −0.063 | 5.56×10¹⁸ | 32.1103 | 0.0023 | 0.0073 | 0.5884 | 0.0008 | 0.0000 |
| −0.043 | 1.15×10¹⁹ | 66.1272 | 0.0050 | 0.0151 | 1.1749 | 0.0017 | 0.0001 |
| −0.023 | 2.27×10¹⁹ | 129.7010 | 0.0111 | 0.0296 | 2.1686 | 0.0031 | 0.0001 |
| −0.003 | 4.19×10¹⁹ | 234.9640 | 0.0242 | 0.0536 | 3.5193 | 0.0050 | 0.0002 |
| +0.017 | 6.99×10¹⁹ | 382.0710 | 0.0484 | 0.0872 | 4.8011 | 0.0068 | 0.0003 |

Between those rows, the 1.0×10¹⁷ electrons per cm³ of a net doping of 10¹⁷ have this σ/τ, in the same unit:

```
    0.5798     0.0000     0.0001
    0.0000     0.0109     0.0000
    0.0001     0.0000     0.0000
```

Dividing by ne²/mₑ = 0.2818, also in that unit, gives 1/m in 1/mₑ:

```
    2.058     0.000     0.000
    0.000     0.039     0.000
    0.000     0.000     0.000
```

Its principal masses are 0.49 along [1 0 0], 26 along [1 2 0] and over 30 along [0 0 1]. The conductivity mass of grains side by side is their harmonic mean, 1.43 mₑ. The Fermi level lies 0.168 eV from the edge, inside the gap, where one parabolic band of free electrons would hold 3.79×10¹⁶ per cm³. The density-of-states mass is therefore (1.00×10¹⁷/3.79×10¹⁶)^(2/3) = 1.91 mₑ.

With four different tenths of the k-points left out of the fit, though never the two at the edges, the conductivity mass is 1.432, 1.432, 1.432 and 1.431. Its largest change, 0.0014 mₑ, is taken as the error from the sampling. BoltzTraP2's four fits and sums, for both carriers, took 11 s on 4 CPUs (AMD EPYC).

Hotter carriers reach further from the edge, where a band is no longer a parabola and other valleys begin:

| Carriers | T (K) | Lightest | Middle | Heaviest | Conductivity mass | Density-of-states mass |
| --- | --- | --- | --- | --- | --- | --- |
| holes | 300 | 0.375 | over 30 | over 30 | 1.12 | 2.23 |
| holes | 600 | 0.390 | over 30 | over 30 | 1.17 | 1.46 |
| holes | 900 | 0.410 | over 30 | over 30 | 1.23 | 1.16 |
| electrons | 300 | 0.486 | 25.8 | over 30 | 1.43 | 1.91 |
| electrons | 600 | 0.579 | over 30 | over 30 | 1.72 | 1.48 |
| electrons | 900 | 0.692 | over 30 | over 30 | 2.05 | 1.34 |

### The undoped crystal

A band holds carriers as N = 2(m kT/2πħ²)^(3/2) levels at its edge would, with m the density-of-states mass above. Heat then excites nᵢ = √(N_c N_v) exp(−E_g/2kT) of each kind. The gap is 0.336 + 0.797 = 1.133 eV, with the correction from the dielectric-dependent hybrid of r²SCAN, and is kept at its value for atoms at rest. Hybrids differ in how much exact exchange they mix in, and so in the gap. In the calculation of this polymorph's optics, HSE06 widens it by 1.021 − 0.338 = 0.683 eV. That would multiply nᵢ at 300 K by exp((0.797 − 0.683) eV/2kT), which is about 9.1, and shows how uncertain nᵢ is.

| T (K) | N_c (per cm³) | N_v (per cm³) | E_g/2kT | nᵢ (per cm³) | Fermi level above the valence top (eV) |
| --- | --- | --- | --- | --- | --- |
| 300 | 6.62×10¹⁹ | 8.34×10¹⁹ | 21.91 | 2.26×10¹⁰ | 0.569 |
| 600 | 1.28×10²⁰ | 1.25×10²⁰ | 10.96 | 2.21×10¹⁵ | 0.566 |
| 900 | 2.02×10²⁰ | 1.62×10²⁰ | 7.30 | 1.22×10¹⁷ | 0.558 |

### Limits

A mass's error bar is its largest change when a tenth of the k-points is left out of the fit. That covers the sampling alone, and not the functional or the model. Along [1 2 0] and [0 0 1] the holes' mass is over 3, so their motion that way would be by hopping, and band transport's values along it aren't to be believed. Along [1 2 0] and [0 0 1] the electrons' mass is over 3, so their motion that way would be by hopping, and band transport's values along it aren't to be believed. Spin–orbit coupling is left out of F1-1, though heavy elements make up much of a band edge in the run that relaxed the cell, so that side's mass is uncertain. No Boltzmann mobility is given. The least direct gap is under 0.5 eV in the r²SCAN+rVV10 run that relaxed the cell, so the lightest mass is probably too small. Whether the crystal can be doped is a question for its defects.

## Thermoelectric transport in TiSi3PbSe9 (F1)

The bands are VASP's, in r²SCAN, with a Hubbard U where the polymorph has one.

The values are those of state F1-1, which stands for the polymorph. The bands, and any rates of scattering, are those of the calculation of the carriers.

### From the bands alone

The Seebeck coefficient S is the mean entropy that a carrier takes with it, over its charge. It depends on how the time between collisions changes with energy, and not on its size, so with few carriers, all of one kind, the bands nearly settle it. Rigid bands are filled to each doping. Two simple models show how much it hangs on the scattering: one time for all carriers, and a rate in proportion to the density of states, as sound waves give. σ/τ is the conductivity for each second of that one time. A mean S is tr(σS)/tr σ, in which each direction counts by its conductivity, so off-diagonal terms can put it outside the three entries shown. The second model's rate can turn the sign of S, which is that model's doing and no prediction. Where heat excites about as many carriers as the doping gives, electrons and holes cancel in S, which then hangs on the gap and on the ratio of their times.

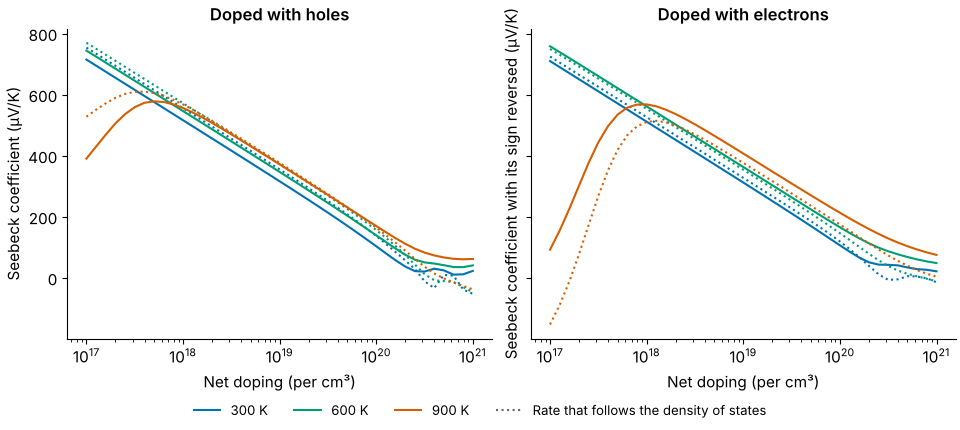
The Seebeck coefficient of TiSi3PbSe9 (F1) from its bands alone, for grains side by side. Solid lines give every carrier the same time between collisions, and dotted ones a rate of scattering in proportion to the density of states.

With holes, BoltzTraP2's sums give the following, with S in μV/K:

| T (K) | Net doping per cm³ | Fermi level into the band (eV) | S xx | S yy | S zz | Mean S | Mean S in the second model | σ/τ (S/(m s)) |
| --- | --- | --- | --- | --- | --- | --- | --- | --- |
| 300 | 10¹⁷ | −0.174 | +715 | +634 | +893 | +715 | +754 | 2.50×10¹⁵ |
| 300 | 3×10¹⁷ | −0.145 | +620 | +539 | +799 | +620 | +659 | 7.51×10¹⁵ |
| 300 | 10¹⁸ | −0.114 | +516 | +435 | +695 | +516 | +555 | 2.50×10¹⁶ |
| 300 | 3×10¹⁸ | −0.085 | +421 | +340 | +601 | +421 | +460 | 7.51×10¹⁶ |
| 300 | 10¹⁹ | −0.053 | +316 | +234 | +501 | +316 | +355 | 2.50×10¹⁷ |
| 300 | 3×10¹⁹ | −0.020 | +218 | +133 | +415 | +218 | +256 | 7.49×10¹⁷ |
| 300 | 10²⁰ | +0.032 | +103 | +17 | +315 | +103 | +137 | 2.46×10¹⁸ |
| 300 | 3×10²⁰ | +0.199 | +19 | +248 | +13 | +19 | 0 | 6.25×10¹⁸ |
| 300 | 10²¹ | +0.491 | +22 | +147 | +166 | +23 | −53 | 1.30×10¹⁹ |
| 600 | 10¹⁷ | −0.369 | +744 | +753 | +975 | +744 | +770 | 2.41×10¹⁵ |
| 600 | 3×10¹⁷ | −0.312 | +650 | +677 | +892 | +650 | +676 | 7.23×10¹⁵ |
| 600 | 10¹⁸ | −0.249 | +546 | +575 | +790 | +546 | +572 | 2.41×10¹⁶ |
| 600 | 3×10¹⁸ | −0.192 | +451 | +482 | +695 | +451 | +477 | 7.23×10¹⁶ |
| 600 | 10¹⁹ | −0.128 | +347 | +383 | +589 | +347 | +372 | 2.41×10¹⁷ |
| 600 | 3×10¹⁹ | −0.065 | +250 | +304 | +490 | +250 | +274 | 7.18×10¹⁷ |
| 600 | 10²⁰ | +0.022 | +139 | +271 | +368 | +139 | +156 | 2.34×10¹⁸ |
| 600 | 3×10²⁰ | +0.187 | +52 | +216 | +338 | +52 | +19 | 6.18×10¹⁸ |
| 600 | 10²¹ | +0.471 | +39 | +197 | +300 | +41 | −47 | 1.33×10¹⁹ |
| 900 | 10¹⁷ | −0.527 | +393 | −519 | +273 | +390 | +528 | 5.29×10¹⁵ |
| 900 | 3×10¹⁷ | −0.478 | +555 | −104 | +813 | +554 | +608 | 8.46×10¹⁵ |
| 900 | 10¹⁸ | −0.393 | +556 | +561 | +1088 | +556 | +568 | 2.34×10¹⁶ |
| 900 | 3×10¹⁸ | −0.308 | +474 | +657 | +1046 | +474 | +480 | 6.89×10¹⁶ |
| 900 | 10¹⁹ | −0.213 | +371 | +581 | +947 | +371 | +376 | 2.29×10¹⁷ |
| 900 | 3×10¹⁹ | −0.121 | +276 | +497 | +850 | +276 | +279 | 6.81×10¹⁷ |
| 900 | 10²⁰ | −0.003 | +169 | +411 | +733 | +169 | +164 | 2.21×10¹⁸ |
| 900 | 3×10²⁰ | +0.170 | +85 | +300 | +604 | +85 | +42 | 5.88×10¹⁸ |
| 900 | 10²¹ | +0.445 | +60 | +213 | +377 | +62 | −38 | 1.32×10¹⁹ |

With four different tenths of the k-points left out of the fit, the mean S at 300 K and 10¹⁹ holes per cm³ is +316.1, +316.1, +316.1 and +316.1.

With electrons, BoltzTraP2's sums give the following, with S in μV/K:

| T (K) | Net doping per cm³ | Fermi level into the band (eV) | S xx | S yy | S zz | Mean S | Mean S in the second model | σ/τ (S/(m s)) |
| --- | --- | --- | --- | --- | --- | --- | --- | --- |
| 300 | 10¹⁷ | −0.168 | −711 | −646 | −664 | −710 | −725 | 1.97×10¹⁵ |
| 300 | 3×10¹⁷ | −0.139 | −616 | −552 | −569 | −615 | −630 | 5.91×10¹⁵ |
| 300 | 10¹⁸ | −0.108 | −512 | −448 | −465 | −511 | −526 | 1.97×10¹⁶ |
| 300 | 3×10¹⁸ | −0.079 | −418 | −353 | −370 | −416 | −431 | 5.89×10¹⁶ |
| 300 | 10¹⁹ | −0.047 | −313 | −247 | −265 | −312 | −327 | 1.95×10¹⁷ |
| 300 | 3×10¹⁹ | −0.014 | −217 | −146 | −167 | −216 | −232 | 5.76×10¹⁷ |
| 300 | 10²⁰ | +0.035 | −107 | −26 | −84 | −106 | −119 | 1.78×10¹⁸ |
| 300 | 3×10²⁰ | +0.132 | −42 | −50 | −123 | −42 | +4 | 3.96×10¹⁸ |
| 300 | 10²¹ | +0.313 | −20 | −68 | −47 | −21 | +15 | 8.72×10¹⁸ |
| 600 | 10¹⁷ | −0.370 | −759 | −715 | −789 | −758 | −749 | 1.64×10¹⁵ |
| 600 | 3×10¹⁷ | −0.313 | −666 | −621 | −694 | −665 | −657 | 4.92×10¹⁵ |
| 600 | 10¹⁸ | −0.251 | −562 | −517 | −591 | −561 | −553 | 1.64×10¹⁶ |
| 600 | 3×10¹⁸ | −0.193 | −467 | −422 | −497 | −467 | −458 | 4.91×10¹⁶ |
| 600 | 10¹⁹ | −0.130 | −363 | −319 | −395 | −363 | −354 | 1.63×10¹⁷ |
| 600 | 3×10¹⁹ | −0.068 | −268 | −228 | −307 | −268 | −257 | 4.80×10¹⁷ |
| 600 | 10²⁰ | +0.010 | −166 | −144 | −226 | −166 | −146 | 1.50×10¹⁸ |
| 600 | 3×10²⁰ | +0.115 | −89 | −178 | −151 | −89 | −43 | 3.72×10¹⁸ |
| 600 | 10²¹ | +0.294 | −47 | −115 | −198 | −48 | +12 | 8.27×10¹⁸ |
| 900 | 10¹⁷ | −0.544 | −88 | −705 | −437 | −92 | +153 | 4.37×10¹⁵ |
| 900 | 3×10¹⁷ | −0.495 | −427 | −707 | −674 | −429 | −247 | 5.70×10¹⁵ |
| 900 | 10¹⁸ | −0.410 | −567 | −634 | −705 | −568 | −511 | 1.42×10¹⁶ |
| 900 | 3×10¹⁸ | −0.326 | −506 | −543 | −627 | −507 | −473 | 4.12×10¹⁶ |
| 900 | 10¹⁹ | −0.231 | −407 | −442 | −527 | −407 | −376 | 1.36×10¹⁷ |
| 900 | 3×10¹⁹ | −0.142 | −313 | −355 | −437 | −313 | −281 | 4.02×10¹⁷ |
| 900 | 10²⁰ | −0.036 | −212 | −278 | −347 | −213 | −175 | 1.27×10¹⁸ |
| 900 | 3×10²⁰ | +0.085 | −131 | −244 | −282 | −132 | −78 | 3.30×10¹⁸ |
| 900 | 10²¹ | +0.269 | −73 | −164 | −261 | −75 | −3 | 7.74×10¹⁸ |

With four different tenths of the k-points left out of the fit, the mean S at 300 K and 10¹⁹ electrons per cm³ is −312.0, −312.0, −312.0 and −312.0.

### Limits

The error bar on a Seebeck coefficient from the bands alone is its largest change when a tenth of the k-points is left out of the fit. That covers the sampling alone, and not the functional or the model. Along [1 2 0] and [0 0 1] the holes' mass is over 3, so their motion that way would be by hopping, and band transport's values along it aren't to be believed. Along [1 2 0] and [0 0 1] the electrons' mass is over 3, so their motion that way would be by hopping, and band transport's values along it aren't to be believed. Spin–orbit coupling is left out of F1-1, though heavy elements make up much of a band edge in the run that relaxed the cell, so that side's mass is uncertain. No power factor is given. The least direct gap is under 0.5 eV in the r²SCAN+rVV10 run that relaxed the cell, so the lightest mass is probably too small. The bands are taken as rigid, and as they are at 0 K. Whether the crystal can be doped so far, or survives these temperatures, isn't decided here.
